# Simulated properties of LiInAgAuI6, polymorph S96

The nominal charges in LiInAgAuI6 are Li +1, In +3, Ag +1, Au +1 and I -1. A structure search gave the polymorphs and their orderings their names. “The learned potential” is the interatomic potential of that search. These logs supplement a report on the compound, whose other calculations supply the inputs that aren't derived here.

S96, an ordered state, as relaxed in r²SCAN+rVV10 with no U, in fractional coordinates:
P1; a 5.939, b 7.782, c 34.937, α 94.3, β 90.1, γ 111.7
Li 0.576 0.096 0.962
Li 0.736 0.413 0.799
Li 0.061 0.113 0.454
Li 0.231 0.449 0.295
In 0.955 0.918 0.542
In 0.156 0.256 0.881
In 0.999 0.938 0.042
In 0.654 0.283 0.377
Ag 0.726 0.580 0.709
Ag 0.903 0.708 0.634
Ag 0.347 0.628 0.205
Ag 0.438 0.770 0.127
Au 0.268 0.502 0.751
Au 0.316 0.648 0.673
Au 0.772 0.546 0.247
Au 0.838 0.705 0.170
I 0.180 0.796 0.981
I 0.185 0.915 0.700
I 0.663 0.736 0.784
I 0.073 0.623 0.560
I 0.351 0.213 0.521
I 0.331 0.117 0.819
I 0.845 0.262 0.730
I 0.479 0.399 0.942
I 0.755 0.014 0.607
I 0.758 0.958 0.900
I 0.452 0.399 0.638
I 0.054 0.555 0.862
I 0.659 0.819 0.477
I 0.724 0.985 0.193
I 0.183 0.775 0.276
I 0.601 0.637 0.059
I 0.894 0.238 0.024
I 0.839 0.146 0.315
I 0.360 0.285 0.229
I 0.967 0.419 0.439
I 0.308 0.077 0.105
I 0.261 0.980 0.394
I 0.001 0.461 0.140
I 0.557 0.584 0.357
Li has 4 I at 2.73–2.81 Å; In has 4 I at 2.74–2.75 Å; Ag has 4 I at 2.83–3.04 Å; Au has 2 I at 2.58–2.59 Å.
By those neighbours, no two Li share an anion; no two In share an anion; the Ag polyhedra share edges with one another and form isolated groups; no two Au share an anion. All the bonds between cations and anions together form sheets.

A calculation below may use another cell or other axes, or relax the structure again.

## Thermal expansion and heat capacity of polymorph S96

The phonons here are calculated in the learned interatomic potential that was used for the structure search.

A harmonic crystal doesn't expand. A real one does because its frequencies change with strain, so that straining it can lower the phonons' free energy at the cost of some elastic energy. Two routes are taken. The first expands to first order about the static structure, which gives every direction. The second finds the least of the free energy over several volumes, which also gives the bulk modulus against temperature, but it keeps the static shape of the cell at each volume. Neither includes the change of frequency that the phonons' own amplitudes bring.

### Polymorph S96

The structure (P1, 40 atoms) was taken from DFT and relaxed again in the learned potential, since phonons need a structure at rest in the forces that are used. Its volume went from 37.373 to 36.247 Å³ per atom, a change of −3.0%, and the furthest that an atom moved within the cell was 0.605 Å. The conventional cell is then a = 6.050, b = 7.561 and c = 34.591 Å, with α = 94.5°, β = 90.0° and γ = 113.1°.

The force constants come from moving each of the 40 atoms of the primitive cell by ±0.02 Å along three axes, in a supercell of 320 atoms whose shortest repeat is 18.4 Å. On a mesh of 14×12×2 wave vectors, which avoids Γ, the frequencies reach 9.74 THz and average 3.00 THz. The lowest is 0.02 THz, so none is imaginary.

The mesh's modes are spread as follows, per atom of the crystal. Each mode is divided among the elements by their shares of its kinetic energy.

| Frequency (THz) | All | Li | Ag | In | I | Au |
| --- | --- | --- | --- | --- | --- | --- |
| 0.00 to 0.32 | 0.0162 | 0.0001 | 0.0017 | 0.0014 | 0.0101 | 0.0029 |
| 0.32 to 0.65 | 0.1698 | 0.0008 | 0.0221 | 0.0130 | 0.1036 | 0.0303 |
| 0.65 to 0.97 | 0.3872 | 0.0020 | 0.0448 | 0.0336 | 0.2490 | 0.0579 |
| 0.97 to 1.30 | 0.4180 | 0.0023 | 0.0422 | 0.0264 | 0.2814 | 0.0658 |
| 1.30 to 1.62 | 0.3268 | 0.0023 | 0.0245 | 0.0166 | 0.2122 | 0.0711 |
| 1.62 to 1.95 | 0.2327 | 0.0021 | 0.0113 | 0.0265 | 0.1800 | 0.0129 |
| 1.95 to 2.27 | 0.1406 | 0.0006 | 0.0185 | 0.0068 | 0.1133 | 0.0015 |
| 2.27 to 2.60 | 0.1336 | 0.0002 | 0.0324 | 0.0020 | 0.0964 | 0.0026 |
| 2.60 to 2.92 | 0.1223 | 0.0002 | 0.0323 | 0.0008 | 0.0880 | 0.0010 |
| 2.92 to 3.25 | 0.0527 | 0.0000 | 0.0140 | 0.0001 | 0.0381 | 0.0004 |
| 3.25 to 3.57 | 0.0060 | 0.0000 | 0.0032 | 0.0000 | 0.0027 | 0.0000 |
| 3.57 to 3.89 | 0.0940 | 0.0001 | 0.0471 | 0.0002 | 0.0453 | 0.0013 |
| 3.89 to 4.22 | 0.1000 | 0.0001 | 0.0010 | 0.0001 | 0.0988 | 0.0000 |
| 4.54 to 4.87 | 0.1000 | 0.0002 | 0.0037 | 0.0001 | 0.0958 | 0.0002 |
| 5.19 to 5.52 | 0.1481 | 0.0026 | 0.0002 | 0.0800 | 0.0652 | 0.0001 |
| 5.52 to 5.84 | 0.0917 | 0.0008 | 0.0001 | 0.0524 | 0.0381 | 0.0002 |
| 5.84 to 6.17 | 0.1555 | 0.0012 | 0.0007 | 0.0365 | 0.0680 | 0.0491 |
| 6.17 to 6.49 | 0.0048 | 0.0000 | 0.0000 | 0.0000 | 0.0023 | 0.0024 |
| 7.14 to 7.46 | 0.0238 | 0.0222 | 0.0000 | 0.0002 | 0.0012 | 0.0002 |
| 7.46 to 7.79 | 0.0405 | 0.0375 | 0.0000 | 0.0008 | 0.0021 | 0.0000 |
| 7.79 to 8.11 | 0.0107 | 0.0095 | 0.0000 | 0.0005 | 0.0008 | 0.0000 |
| 8.11 to 8.44 | 0.0357 | 0.0341 | 0.0000 | 0.0003 | 0.0012 | 0.0000 |
| 8.44 to 8.76 | 0.0595 | 0.0570 | 0.0000 | 0.0005 | 0.0019 | 0.0000 |
| 8.76 to 9.09 | 0.0080 | 0.0077 | 0.0000 | 0.0000 | 0.0003 | 0.0000 |
| 9.09 to 9.41 | 0.0693 | 0.0664 | 0.0000 | 0.0006 | 0.0023 | 0.0000 |
| 9.41 to 9.74 | 0.0524 | 0.0501 | 0.0000 | 0.0004 | 0.0019 | 0.0000 |

#### Heat capacity and entropy

With x = hν/kT, a mode adds k·x²eˣ/(eˣ − 1)² to the heat capacity, k[x/(eˣ − 1) − ln(1 − e⁻ˣ)] to the entropy, and hν/2 + kT ln(1 − e⁻ˣ) to the free energy. These are averaged over the mesh, and given per atom. The mean square frequency is 15.30 THz², which corresponds to a Debye temperature of (h/k)·√(5⟨ν²⟩/3) = 242 K.

| T (K) | Free energy (meV) | Energy (meV) | Entropy (k) | Cv (k) | Cv (J/(g K)) |
| --- | --- | --- | --- | --- | --- |
| 0 | 18.63 | 18.63 | 0.0000 | 0.0000 | 0.0000 |
| 30 | 17.66 | 20.24 | 0.9962 | 1.3319 | 0.0932 |
| 40 | 16.62 | 21.51 | 1.4201 | 1.6135 | 0.1129 |
| 50 | 15.22 | 23.00 | 1.8040 | 1.8260 | 0.1278 |
| 75 | 10.43 | 27.36 | 2.6204 | 2.1965 | 0.1537 |
| 100 | 4.04 | 32.37 | 3.2869 | 2.4310 | 0.1701 |
| 125 | −3.66 | 37.78 | 3.8470 | 2.5839 | 0.1808 |
| 150 | −12.48 | 43.46 | 4.3277 | 2.6861 | 0.1880 |
| 200 | −32.90 | 55.32 | 5.1189 | 2.8064 | 0.1964 |
| 250 | −56.36 | 67.57 | 5.7526 | 2.8702 | 0.2009 |
| 300 | −82.32 | 80.02 | 6.2795 | 2.9073 | 0.2035 |
| 350 | −110.37 | 92.60 | 6.7296 | 2.9307 | 0.2051 |
| 400 | −140.23 | 105.26 | 7.1220 | 2.9462 | 0.2062 |
| 450 | −171.68 | 117.98 | 7.4696 | 2.9571 | 0.2070 |
| 500 | −204.54 | 130.74 | 7.7816 | 2.9649 | 0.2075 |
| 600 | −274.00 | 156.34 | 8.3232 | 2.9753 | 0.2082 |
| 700 | −347.76 | 182.01 | 8.7824 | 2.9816 | 0.2087 |
| 800 | −425.19 | 207.72 | 9.1808 | 2.9858 | 0.2090 |
| 900 | −505.85 | 233.46 | 9.5326 | 2.9886 | 0.2092 |
| 1000 | −589.38 | 259.23 | 9.8476 | 2.9906 | 0.2093 |

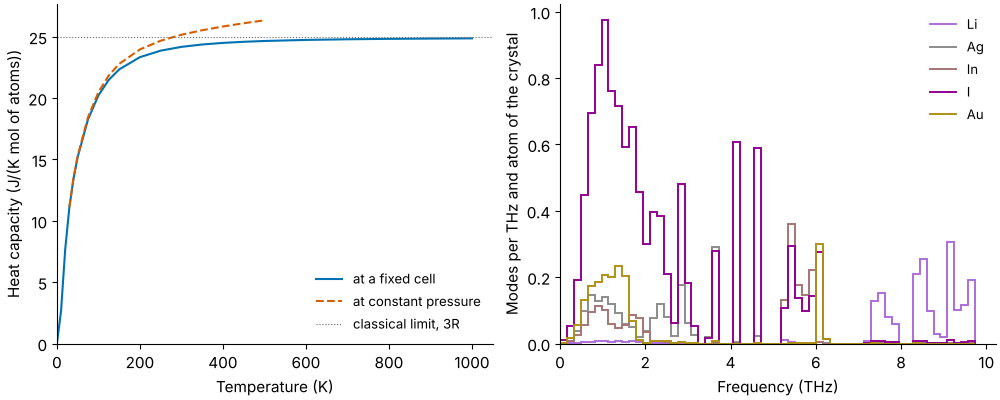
The lattice's heat capacity in S96 (left), and the density of the phonons from which it comes, divided among the elements by their shares of each mode's kinetic energy (right). The curve at constant pressure ends before the strain from warming passes 1.7% in the mean or 3% in one direction.

#### Stiffness

The cell was strained by ±0.6% in each of the six Voigt directions, with shears as engineering strains, and its atoms were relaxed each time. x, y and z are the Cartesian axes in which the conventional cell's unit vectors are a = (1.000, −0.001, 0.001), b = (−0.391, 0.920, 0.003), c = (−0.001, −0.089, 0.996). Stresses are in GPa, and positive in tension.

| Strain | xx | yy | zz | yz | xz | xy | Energy (meV/atom) | Largest shift (Å) |
| --- | --- | --- | --- | --- | --- | --- | --- | --- |
| +xx | 0.092 | 0.064 | 0.061 | 0.000 | 0.002 | −0.001 | 0.063 | 0.014 |
| −xx | −0.096 | −0.070 | −0.064 | 0.000 | −0.002 | 0.001 | 0.065 | 0.013 |
| +yy | 0.065 | 0.092 | 0.042 | −0.006 | −0.001 | −0.001 | 0.064 | 0.011 |
| −yy | −0.069 | −0.100 | −0.045 | 0.007 | 0.001 | 0.001 | 0.067 | 0.011 |
| +zz | 0.061 | 0.042 | 0.113 | 0.002 | 0.003 | 0.000 | 0.078 | 0.014 |
| −zz | −0.064 | −0.045 | −0.121 | −0.004 | −0.003 | 0.000 | 0.081 | 0.014 |
| +yz | 0.000 | −0.007 | 0.002 | 0.031 | 0.000 | 0.000 | 0.021 | 0.007 |
| −yz | −0.001 | 0.006 | −0.003 | −0.031 | 0.000 | 0.000 | 0.021 | 0.007 |
| +xz | 0.001 | −0.002 | 0.003 | 0.001 | 0.046 | 0.008 | 0.031 | 0.018 |
| −xz | −0.003 | 0.000 | −0.004 | 0.000 | −0.046 | −0.008 | 0.031 | 0.018 |
| +xy | −0.002 | −0.002 | −0.001 | 0.000 | 0.007 | 0.054 | 0.037 | 0.012 |
| −xy | −0.001 | 0.000 | 0.000 | 0.000 | −0.008 | −0.054 | 0.037 | 0.012 |

Each column of the stiffness is the difference between two such stresses over 0.012. So C₁₁ = (0.092 − (−0.096))/0.012 = 15.7 GPa. Making the matrix symmetric and giving it the relaxed structure's symmetry changes no entry by more than 0.1 GPa.

| C (GPa) | xx | yy | zz | yz | xz | xy |
| --- | --- | --- | --- | --- | --- | --- |
| xx | 15.7 | 11.2 | 10.5 | 0.0 | 0.3 | −0.1 |
| yy | 11.2 | 16.0 | 7.2 | −1.0 | −0.1 | −0.2 |
| zz | 10.5 | 7.2 | 19.5 | 0.5 | 0.5 | −0.1 |
| yz | 0.0 | −1.0 | 0.5 | 5.2 | 0.1 | 0.0 |
| xz | 0.3 | −0.1 | 0.5 | 0.1 | 7.6 | 1.3 |
| xy | −0.1 | −0.2 | −0.1 | 0.0 | 1.3 | 9.0 |

Its least eigenvalue is 3.8 GPa, so it resists every strain. Its inverse is the compliance S, and one over the sum of S's upper left nine entries is the static bulk modulus under even pressure, 12.0 GPa.

#### Grüneisen parameters

The force constants were calculated again in each of the twelve strained cells. A mode with eigenvector e and angular frequency ω then has γᵢ = −⟨e|∂D/∂εᵢ|e⟩/(2ω²) = −∂ln ω/∂εᵢ, where D is the dynamical matrix, and its volume parameter is the mean of γ along x, y and z. The optical modes at Γ are these. Modes within 0.005 THz share their mean. No separate long-range electric term is added to the phonons, so the splitting of longitudinal from transverse optical modes is missing at Γ and rough near it.

| Mode | THz | Mostly | γ xx | γ yy | γ zz | γ volume |
| --- | --- | --- | --- | --- | --- | --- |
| 4 | 0.25 | I 54% | 1.87 | 2.03 | 2.01 | 1.97 |
| 5 | 0.30 | I 77% | 3.00 | 2.95 | 2.24 | 2.73 |
| 6 | 0.31 | I 56% | 3.40 | 2.65 | 2.57 | 2.87 |
| 7 | 0.37 | I 74% | 2.24 | 2.51 | 1.91 | 2.22 |
| 8 | 0.48 | I 53% | 2.21 | 1.68 | 5.18 | 3.02 |
| 9 | 0.51 | I 64% | 2.01 | 2.33 | 2.20 | 2.18 |
| 10 | 0.53 | I 68% | 2.86 | 2.65 | 2.62 | 2.71 |
| 11 | 0.57 | I 73% | 1.74 | 1.75 | 5.40 | 2.96 |
| 12 | 0.62 | I 63% | 2.58 | 2.64 | 1.51 | 2.24 |
| 13 | 0.67 | I 66% | 3.20 | 2.85 | 2.62 | 2.89 |
| 14 | 0.69 | I 62% | 3.04 | 2.49 | 1.67 | 2.40 |
| 15 | 0.71 | I 64% | 2.54 | 2.95 | 1.75 | 2.41 |
| 16 | 0.80 | I 56% | 3.10 | 3.09 | 1.42 | 2.54 |
| 17 | 0.81 | I 57% | 2.76 | 2.71 | 1.86 | 2.44 |
| 18 | 0.84 | I 60% | 2.12 | 2.34 | 1.38 | 1.95 |
| 19 | 0.89 | I 54% | 2.38 | 2.50 | 2.88 | 2.59 |
| 20 | 0.91 | I 76% | 2.31 | 2.11 | 2.88 | 2.43 |
| 21 | 0.93 | I 67% | 1.83 | 2.32 | 2.73 | 2.29 |
| 22 | 0.96 | I 64% | 1.73 | 2.32 | 2.63 | 2.22 |
| 23 | 0.97 | I 71% | 2.59 | 1.63 | 2.49 | 2.24 |
| 24 | 1.02 | I 65% | 0.96 | 2.25 | 1.61 | 1.60 |
| 25 | 1.03 | I 83% | 0.79 | 2.64 | 1.67 | 1.70 |
| 26 | 1.07 | I 49% | 1.19 | 2.06 | 0.92 | 1.39 |
| 27 | 1.09 | I 69% | 1.81 | 1.55 | 1.92 | 1.76 |
| 28 | 1.11 | I 63% | 1.26 | 1.58 | 1.48 | 1.44 |
| 29 | 1.11 | I 61% | 1.90 | 1.96 | 1.00 | 1.62 |
| 30 | 1.13 | I 61% | 1.79 | 1.79 | 1.30 | 1.63 |
| 31 | 1.17 | I 52% | 1.05 | 2.31 | 0.66 | 1.34 |
| 32 | 1.18 | I 72% | 1.64 | 2.02 | 1.39 | 1.68 |
| 33 | 1.20 | I 72% | 2.05 | 1.98 | 1.72 | 1.91 |
| 34 | 1.24 | I 66% | 2.90 | 2.31 | 1.42 | 2.21 |
| 35 | 1.28 | I 46% | 2.47 | 1.78 | 0.57 | 1.61 |
| 36 | 1.29 | I 65% | 2.26 | 1.47 | 0.62 | 1.45 |
| 37 | 1.32 | I 75% | 1.88 | 1.20 | 0.84 | 1.31 |
| 38 | 1.33 | I 90% | 2.49 | 1.43 | 1.96 | 1.96 |
| 39 | 1.33 | I 86% | 2.49 | 1.43 | 1.96 | 1.96 |
| 40 | 1.37 | I 51% | 1.12 | 0.89 | 1.33 | 1.11 |
| 41 | 1.38 | Au 52% | 0.92 | 0.82 | 1.51 | 1.08 |
| 42 | 1.39 | I 56% | 1.43 | 1.02 | 1.15 | 1.20 |
| 43 | 1.43 | I 67% | 1.47 | 0.61 | 1.78 | 1.29 |
| 44 | 1.46 | I 53% | 0.37 | 0.78 | 0.80 | 0.65 |
| 45 | 1.48 | I 50% | 0.79 | 0.71 | 0.73 | 0.74 |
| 46 | 1.50 | I 69% | 1.48 | 0.91 | 1.46 | 1.28 |
| 47 | 1.52 | I 77% | 1.26 | 0.74 | 1.08 | 1.03 |
| 48 | 1.54 | I 79% | 1.12 | 1.03 | 0.77 | 0.97 |
| 49 | 1.54 | I 73% | 1.58 | 0.96 | 1.04 | 1.19 |
| 50 | 1.58 | I 70% | 1.56 | 1.22 | 0.45 | 1.08 |
| 51 | 1.59 | I 77% | 1.67 | 1.22 | 0.49 | 1.13 |
| 52 | 1.62 | I 74% | 1.74 | 1.14 | 0.99 | 1.29 |
| 53 | 1.63 | I 70% | 0.56 | 0.75 | 0.41 | 0.58 |
| 54 | 1.63 | I 70% | 1.97 | 1.19 | 0.98 | 1.38 |
| 55 | 1.64 | I 74% | 1.56 | 1.24 | 0.82 | 1.21 |
| 56 | 1.70 | I 65% | 2.07 | 1.66 | 0.97 | 1.57 |
| 57 | 1.72 | I 77% | 0.98 | 0.77 | 0.58 | 0.78 |
| 58 | 1.76 | I 78% | 0.44 | 0.70 | 0.52 | 0.55 |
| 59 | 1.76 | I 73% | 0.44 | 0.70 | 0.52 | 0.55 |
| 60 | 1.78 | I 73% | 0.86 | 0.89 | 0.69 | 0.81 |
| 61 | 1.83 | I 81% | 0.59 | 1.01 | 0.72 | 0.77 |
| 62 | 1.83 | I 83% | 0.59 | 1.01 | 0.72 | 0.77 |
| 63 | 1.89 | I 81% | 0.40 | 0.93 | 0.76 | 0.69 |
| 64 | 2.01 | I 86% | 0.64 | 0.73 | 0.82 | 0.73 |
| 65 | 2.14 | I 59% | 1.89 | 1.52 | 0.04 | 1.15 |
| 66 | 2.20 | I 96% | 1.06 | 1.12 | 1.02 | 1.07 |
| 67 | 2.21 | I 91% | 1.08 | 1.04 | 0.96 | 1.02 |
| 68 | 2.29 | I 71% | 0.95 | 1.22 | −0.29 | 0.62 |
| 69 | 2.29 | I 77% | 1.47 | 1.18 | 0.37 | 1.01 |
| 70 | 2.37 | I 62% | 0.93 | 1.12 | 1.02 | 1.02 |
| 71 | 2.40 | I 75% | 0.80 | 1.10 | 1.34 | 1.08 |
| 72 | 2.43 | I 88% | 0.83 | 0.99 | 1.33 | 1.05 |
| 73 | 2.45 | I 75% | 0.73 | 1.17 | 1.48 | 1.13 |
| 74 | 2.73 | I 72% | 1.57 | 1.55 | 0.62 | 1.25 |
| 75 | 2.76 | I 76% | 1.90 | 1.27 | 1.06 | 1.41 |
| 76 | 2.79 | I 68% | 1.70 | 1.55 | 0.86 | 1.37 |
| 77 | 2.85 | I 85% | 0.71 | 0.77 | 0.96 | 0.81 |
| 78 | 2.91 | I 67% | 0.56 | 0.77 | 1.18 | 0.84 |
| 79 | 2.97 | I 75% | 1.10 | 1.04 | 0.84 | 0.99 |
| 80 | 3.08 | I 60% | 0.30 | 0.64 | 1.17 | 0.70 |
| 81 | 3.58 | Ag 54% | −0.24 | 0.38 | 1.17 | 0.44 |
| 82 | 3.60 | I 50% | −0.40 | 0.40 | 1.07 | 0.36 |
| 83 | 3.70 | Ag 50% | 0.05 | 0.66 | 1.06 | 0.59 |
| 84 | 3.73 | Ag 51% | 0.10 | 0.70 | 1.02 | 0.61 |
| 85 | 4.08 | I 99% | 0.33 | 0.40 | 0.38 | 0.37 |
| 86 | 4.09 | I 100% | 0.31 | 0.38 | 0.39 | 0.36 |
| 87 | 4.11 | I 98% | 0.28 | 0.31 | 0.32 | 0.30 |
| 88 | 4.11 | I 100% | 0.28 | 0.31 | 0.32 | 0.30 |
| 89 | 4.63 | I 97% | 0.54 | 0.31 | 0.31 | 0.39 |
| 90 | 4.64 | I 97% | 0.54 | 0.31 | 0.32 | 0.39 |
| 91 | 4.68 | I 95% | 0.53 | 0.37 | 0.31 | 0.40 |
| 92 | 4.69 | I 95% | 0.50 | 0.30 | 0.29 | 0.36 |
| 93 | 5.20 | In 52% | 0.31 | 0.28 | 0.42 | 0.34 |
| 94 | 5.30 | In 53% | −0.04 | 0.48 | 0.44 | 0.29 |
| 95 | 5.31 | In 53% | 0.00 | 0.45 | 0.42 | 0.29 |
| 96 | 5.36 | In 53% | −0.01 | 0.47 | 0.48 | 0.31 |
| 97 | 5.43 | In 55% | 0.23 | 0.21 | 0.34 | 0.26 |
| 98 | 5.50 | In 55% | 0.42 | 0.30 | 0.06 | 0.26 |
| 99 | 5.63 | In 57% | 0.44 | 0.26 | 0.15 | 0.28 |
| 100 | 5.68 | In 57% | 0.38 | 0.27 | 0.18 | 0.28 |
| 101 | 5.79 | In 58% | 0.51 | 0.27 | 0.56 | 0.45 |
| 102 | 5.85 | In 59% | 0.50 | 0.34 | 0.37 | 0.40 |
| 103 | 5.89 | In 60% | 0.47 | 0.31 | 0.34 | 0.37 |
| 104 | 6.01 | In 61% | 0.12 | 0.11 | −0.06 | 0.06 |
| 105 | 6.12 | Au 51% | 0.49 | 0.28 | 0.21 | 0.33 |
| 106 | 6.12 | Au 51% | 0.49 | 0.28 | 0.21 | 0.33 |
| 107 | 6.14 | Au 51% | 0.44 | 0.27 | 0.16 | 0.29 |
| 108 | 6.16 | Au 51% | 0.42 | 0.22 | 0.14 | 0.26 |
| 109 | 7.29 | Li 93% | −0.05 | 0.91 | 1.30 | 0.72 |
| 110 | 7.30 | Li 93% | −0.07 | 1.02 | 1.24 | 0.73 |
| 111 | 7.67 | Li 90% | 0.79 | 0.68 | 1.49 | 0.99 |
| 112 | 8.31 | Li 95% | 0.56 | 1.09 | 2.05 | 1.23 |
| 113 | 8.51 | Li 96% | 1.27 | 0.58 | 0.74 | 0.86 |
| 114 | 8.63 | Li 96% | 1.20 | 0.57 | 0.82 | 0.86 |
| 115 | 8.81 | Li 96% | 1.61 | 0.69 | 0.99 | 1.10 |
| 116 | 9.12 | Li 96% | 1.11 | 0.90 | 1.34 | 1.12 |
| 117 | 9.19 | Li 96% | 1.07 | 0.95 | 1.42 | 1.15 |
| 118 | 9.40 | Li 95% | 1.13 | 0.99 | 2.14 | 1.42 |
| 119 | 9.52 | Li 97% | 1.27 | 0.83 | 0.87 | 0.99 |
| 120 | 9.66 | Li 95% | 1.49 | 1.01 | 1.51 | 1.34 |

Over the whole mesh, with the branches numbered by frequency at each wave vector:

| Branch | Range (THz) | Mean γ | Its standard deviation | Heat capacity at 300 K (k) | Mostly |
| --- | --- | --- | --- | --- | --- |
| 1 | 0.02 to 0.54 | 1.95 | 1.07 | 0.976 | I 61% |
| 2 | 0.10 to 0.58 | 1.96 | 0.78 | 1.000 | I 61% |
| 3 | 0.17 to 0.61 | 2.15 | 0.64 | 0.999 | I 60% |
| 4 | 0.21 to 0.63 | 2.06 | 0.64 | 0.999 | I 60% |
| 5 | 0.25 to 0.66 | 2.21 | 0.55 | 0.999 | I 61% |
| 6 | 0.34 to 0.67 | 2.31 | 0.57 | 0.999 | I 61% |
| 7 | 0.39 to 0.69 | 2.24 | 0.51 | 0.999 | I 61% |
| 8 | 0.44 to 0.71 | 2.30 | 0.42 | 0.999 | I 62% |
| 9 | 0.47 to 0.73 | 2.30 | 0.43 | 0.999 | I 63% |
| 10 | 0.54 to 0.75 | 2.31 | 0.45 | 0.999 | I 62% |
| 11 | 0.58 to 0.76 | 2.27 | 0.44 | 0.999 | I 62% |
| 12 | 0.63 to 0.78 | 2.26 | 0.44 | 0.999 | I 63% |
| 13 | 0.66 to 0.80 | 2.19 | 0.36 | 0.999 | I 63% |
| 14 | 0.69 to 0.82 | 2.19 | 0.36 | 0.999 | I 64% |
| 15 | 0.73 to 0.84 | 2.20 | 0.36 | 0.999 | I 65% |
| 16 | 0.77 to 0.86 | 2.19 | 0.38 | 0.999 | I 64% |
| 17 | 0.80 to 0.88 | 2.17 | 0.40 | 0.998 | I 64% |
| 18 | 0.83 to 0.90 | 2.09 | 0.28 | 0.998 | I 65% |
| 19 | 0.86 to 0.92 | 2.14 | 0.34 | 0.998 | I 67% |
| 20 | 0.87 to 0.93 | 1.99 | 0.29 | 0.998 | I 67% |
| 21 | 0.89 to 0.95 | 1.95 | 0.26 | 0.998 | I 66% |
| 22 | 0.91 to 0.98 | 1.91 | 0.24 | 0.998 | I 66% |
| 23 | 0.92 to 1.00 | 1.91 | 0.21 | 0.998 | I 67% |
| 24 | 0.94 to 1.03 | 1.84 | 0.19 | 0.998 | I 68% |
| 25 | 0.96 to 1.05 | 1.79 | 0.18 | 0.998 | I 68% |
| 26 | 0.98 to 1.06 | 1.77 | 0.19 | 0.998 | I 69% |
| 27 | 1.00 to 1.09 | 1.74 | 0.17 | 0.998 | I 68% |
| 28 | 1.02 to 1.10 | 1.73 | 0.19 | 0.998 | I 68% |
| 29 | 1.04 to 1.12 | 1.72 | 0.20 | 0.998 | I 67% |
| 30 | 1.05 to 1.14 | 1.66 | 0.17 | 0.997 | I 69% |
| 31 | 1.06 to 1.17 | 1.62 | 0.18 | 0.997 | I 69% |
| 32 | 1.08 to 1.18 | 1.56 | 0.19 | 0.997 | I 67% |
| 33 | 1.10 to 1.20 | 1.58 | 0.23 | 0.997 | I 66% |
| 34 | 1.11 to 1.23 | 1.65 | 0.23 | 0.997 | I 69% |
| 35 | 1.13 to 1.28 | 1.56 | 0.16 | 0.997 | I 70% |
| 36 | 1.15 to 1.29 | 1.57 | 0.17 | 0.997 | I 69% |
| 37 | 1.17 to 1.32 | 1.51 | 0.23 | 0.997 | I 66% |
| 38 | 1.20 to 1.32 | 1.37 | 0.26 | 0.997 | I 64% |
| 39 | 1.21 to 1.34 | 1.34 | 0.24 | 0.997 | I 66% |
| 40 | 1.24 to 1.37 | 1.38 | 0.17 | 0.996 | I 66% |
| 41 | 1.26 to 1.38 | 1.11 | 0.23 | 0.996 | I 55% |
| 42 | 1.28 to 1.40 | 1.10 | 0.22 | 0.996 | I 60% |
| 43 | 1.30 to 1.44 | 1.16 | 0.22 | 0.996 | I 66% |
| 44 | 1.31 to 1.47 | 1.17 | 0.23 | 0.996 | I 63% |
| 45 | 1.35 to 1.48 | 1.22 | 0.24 | 0.996 | I 65% |
| 46 | 1.37 to 1.51 | 1.21 | 0.19 | 0.996 | I 70% |
| 47 | 1.38 to 1.53 | 1.20 | 0.17 | 0.996 | I 68% |
| 48 | 1.40 to 1.54 | 1.29 | 0.27 | 0.995 | I 71% |
| 49 | 1.43 to 1.57 | 1.28 | 0.20 | 0.995 | I 70% |
| 50 | 1.48 to 1.59 | 1.26 | 0.26 | 0.995 | I 64% |
| 51 | 1.52 to 1.61 | 1.30 | 0.24 | 0.995 | I 56% |
| 52 | 1.56 to 1.62 | 1.18 | 0.16 | 0.995 | I 61% |
| 53 | 1.58 to 1.64 | 1.10 | 0.21 | 0.994 | I 69% |
| 54 | 1.60 to 1.66 | 1.15 | 0.16 | 0.994 | I 69% |
| 55 | 1.65 to 1.73 | 1.04 | 0.17 | 0.994 | I 73% |
| 56 | 1.68 to 1.76 | 1.22 | 0.22 | 0.994 | I 79% |
| 57 | 1.72 to 1.77 | 0.95 | 0.13 | 0.994 | I 80% |
| 58 | 1.74 to 1.81 | 0.68 | 0.09 | 0.993 | I 77% |
| 59 | 1.75 to 1.85 | 0.68 | 0.08 | 0.993 | I 78% |
| 60 | 1.77 to 1.87 | 0.74 | 0.07 | 0.993 | I 79% |
| 61 | 1.79 to 1.89 | 0.82 | 0.07 | 0.993 | I 79% |
| 62 | 1.84 to 1.98 | 0.63 | 0.07 | 0.992 | I 85% |
| 63 | 1.86 to 2.02 | 0.69 | 0.09 | 0.992 | I 85% |
| 64 | 2.02 to 2.08 | 0.79 | 0.12 | 0.991 | I 79% |
| 65 | 2.07 to 2.18 | 1.05 | 0.19 | 0.990 | I 64% |
| 66 | 2.10 to 2.25 | 0.87 | 0.18 | 0.990 | I 78% |
| 67 | 2.21 to 2.26 | 1.03 | 0.04 | 0.989 | I 92% |
| 68 | 2.24 to 2.33 | 0.93 | 0.12 | 0.989 | I 80% |
| 69 | 2.29 to 2.34 | 1.21 | 0.09 | 0.989 | I 73% |
| 70 | 2.35 to 2.44 | 1.05 | 0.05 | 0.988 | I 72% |
| 71 | 2.38 to 2.47 | 1.02 | 0.07 | 0.988 | I 79% |
| 72 | 2.40 to 2.50 | 1.05 | 0.03 | 0.987 | I 75% |
| 73 | 2.44 to 2.52 | 1.07 | 0.04 | 0.987 | I 65% |
| 74 | 2.73 to 2.79 | 1.30 | 0.03 | 0.984 | I 72% |
| 75 | 2.76 to 2.82 | 1.30 | 0.05 | 0.984 | I 73% |
| 76 | 2.79 to 2.86 | 1.23 | 0.20 | 0.983 | I 70% |
| 77 | 2.84 to 2.87 | 0.87 | 0.17 | 0.983 | I 78% |
| 78 | 2.89 to 2.93 | 0.74 | 0.04 | 0.982 | I 67% |
| 79 | 2.94 to 3.08 | 0.89 | 0.06 | 0.981 | I 80% |
| 80 | 3.04 to 3.14 | 0.68 | 0.04 | 0.980 | I 65% |
| 81 | 3.55 to 3.61 | 0.46 | 0.02 | 0.973 | Ag 52% |
| 82 | 3.59 to 3.63 | 0.49 | 0.09 | 0.973 | I 51% |
| 83 | 3.68 to 3.71 | 0.55 | 0.09 | 0.971 | Ag 50% |
| 84 | 3.68 to 3.73 | 0.47 | 0.07 | 0.971 | Ag 50% |
| 85 | 4.08 to 4.09 | 0.37 | 0.01 | 0.965 | I 99% |
| 86 | 4.08 to 4.10 | 0.36 | 0.02 | 0.965 | I 100% |
| 87 | 4.10 to 4.12 | 0.25 | 0.02 | 0.965 | I 98% |
| 88 | 4.10 to 4.14 | 0.39 | 0.02 | 0.965 | I 98% |
| 89 | 4.59 to 4.63 | 0.36 | 0.01 | 0.956 | I 96% |
| 90 | 4.60 to 4.63 | 0.36 | 0.02 | 0.956 | I 97% |
| 91 | 4.66 to 4.68 | 0.40 | 0.01 | 0.955 | I 96% |
| 92 | 4.68 to 4.69 | 0.37 | 0.01 | 0.954 | I 94% |
| 93 | 5.20 to 5.26 | 0.35 | 0.01 | 0.944 | In 52% |
| 94 | 5.31 to 5.42 | 0.29 | 0.01 | 0.941 | In 54% |
| 95 | 5.32 to 5.44 | 0.27 | 0.02 | 0.940 | In 54% |
| 96 | 5.35 to 5.47 | 0.29 | 0.02 | 0.940 | In 54% |
| 97 | 5.43 to 5.50 | 0.28 | 0.02 | 0.939 | In 55% |
| 98 | 5.47 to 5.52 | 0.27 | 0.01 | 0.938 | In 55% |
| 99 | 5.53 to 5.65 | 0.27 | 0.01 | 0.936 | In 56% |
| 100 | 5.54 to 5.68 | 0.27 | 0.02 | 0.936 | In 56% |
| 101 | 5.76 to 5.84 | 0.27 | 0.13 | 0.931 | In 59% |
| 102 | 5.81 to 5.87 | 0.40 | 0.04 | 0.930 | In 59% |
| 103 | 5.84 to 5.92 | 0.31 | 0.08 | 0.929 | In 60% |
| 104 | 5.89 to 6.01 | 0.31 | 0.15 | 0.929 | In 60% |
| 105 | 6.12 to 6.14 | 0.31 | 0.01 | 0.924 | Au 51% |
| 106 | 6.12 to 6.14 | 0.31 | 0.01 | 0.924 | Au 51% |
| 107 | 6.14 to 6.16 | 0.30 | 0.01 | 0.923 | Au 51% |
| 108 | 6.14 to 6.17 | 0.27 | 0.01 | 0.923 | Au 51% |
| 109 | 7.29 to 7.59 | 0.69 | 0.01 | 0.890 | Li 94% |
| 110 | 7.30 to 7.61 | 0.68 | 0.03 | 0.889 | Li 94% |
| 111 | 7.67 to 7.92 | 0.96 | 0.02 | 0.880 | Li 89% |
| 112 | 8.31 to 8.40 | 1.01 | 0.14 | 0.864 | Li 95% |
| 113 | 8.36 to 8.53 | 0.88 | 0.04 | 0.861 | Li 96% |
| 114 | 8.51 to 8.64 | 1.02 | 0.17 | 0.858 | Li 96% |
| 115 | 8.57 to 8.81 | 1.12 | 0.04 | 0.854 | Li 96% |
| 116 | 9.06 to 9.14 | 1.16 | 0.03 | 0.840 | Li 96% |
| 117 | 9.09 to 9.19 | 1.16 | 0.03 | 0.840 | Li 96% |
| 118 | 9.22 to 9.45 | 1.10 | 0.13 | 0.834 | Li 96% |
| 119 | 9.46 to 9.63 | 1.31 | 0.14 | 0.827 | Li 96% |
| 120 | 9.63 to 9.74 | 1.43 | 0.01 | 0.823 | Li 96% |

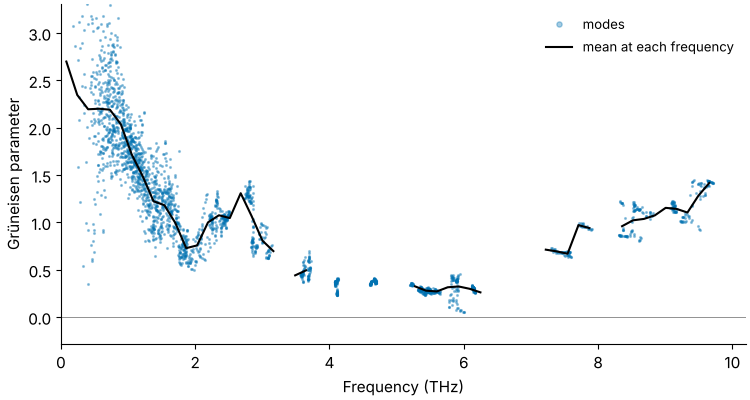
The volume Grüneisen parameters of 2,500 modes of S96 picked at random from the mesh, of which 7 lie outside the plot. A positive one softens as the crystal swells. Modes with a negative one hold 0.0% of the heat capacity at 300 K.

#### Expansion to first order

Warming at a fixed cell builds up a thermal pressure, positive in compression, whose slope with temperature is Σ c·γᵢ/V over the modes, where c is a mode's heat capacity. Letting the cell yield turns that into α = S·Σ c·γ/V. At 300 K, Cv = 2.9073 k per atom and V = 36.247 Å³ per atom, so Cv/V = 1.1074 MPa/K.

| Direction | γ, weighted by heat capacity | Thermal pressure's slope (MPa/K) | α (10⁻⁶/K) |
| --- | --- | --- | --- |
| xx | 1.158 | 1.282 | 18.73 |
| yy | 1.269 | 1.405 | 58.76 |
| zz | 1.112 | 1.231 | 31.67 |
| yz | −0.149 | −0.165 | −23.19 |
| xz | 0.022 | 0.025 | 3.11 |
| xy | −0.090 | −0.099 | −9.59 |

The first three add up to a volume coefficient of 109.2×10⁻⁶/K, and the shears are engineering strains. The tensor's principal values are 18.2, 27.4, 63.6×10⁻⁶/K. Zero-point motion alone swells the static cell by 0.57% in volume. The heat capacity at constant pressure adds T·V·α·C·α, which is 0.1185 k per atom at 300 K.

| T (K) | γ = αBV/Cv | α along a (10⁻⁶/K) | along b | along c | α volume | Volume over the static one (%) | Cp (J/(K mol of atoms)) |
| --- | --- | --- | --- | --- | --- | --- | --- |
| 30 | 1.609 | 10.16 | 39.17 | 18.65 | 68.15 | 0.678 | 11.114 |
| 40 | 1.516 | 12.92 | 43.75 | 21.07 | 77.80 | 0.751 | 13.484 |
| 50 | 1.446 | 14.33 | 46.68 | 22.84 | 83.98 | 0.832 | 15.281 |
| 75 | 1.332 | 15.90 | 50.72 | 26.01 | 93.03 | 1.055 | 18.444 |
| 100 | 1.271 | 16.71 | 52.74 | 28.27 | 98.26 | 1.294 | 20.480 |
| 125 | 1.237 | 17.29 | 53.89 | 29.93 | 101.67 | 1.544 | 21.841 |
| 150 | 1.218 | 17.71 | 54.61 | 31.12 | 103.98 | 1.802 | 22.781 |
| 200 | 1.196 | 18.25 | 55.40 | 32.61 | 106.77 | 2.329 | 23.963 |
| 250 | 1.186 | 18.56 | 55.80 | 33.43 | 108.27 | 2.867 | 24.672 |
| 300 | 1.181 | 18.74 | 56.02 | 33.93 | 109.15 | 3.411 | 25.158 |
| 350 | 1.177 | 18.86 | 56.16 | 34.24 | 109.71 | 3.958 | 25.528 |
| 400 | 1.175 | 18.95 | 56.25 | 34.45 | 110.08 | 4.508 | 25.832 |
| 450 | 1.174 | 19.00 | 56.32 | 34.60 | 110.35 | 5.059 | 26.096 |
| 500 | 1.173 | 19.05 | 56.36 | 34.71 | 110.54 | 5.611 | 26.335 |

Under 30 K the mesh is too coarse for the few modes that count. By 600 K the strain from warming has passed 1.7% in the mean or 3% in one direction, and a theory of first order gives no value.

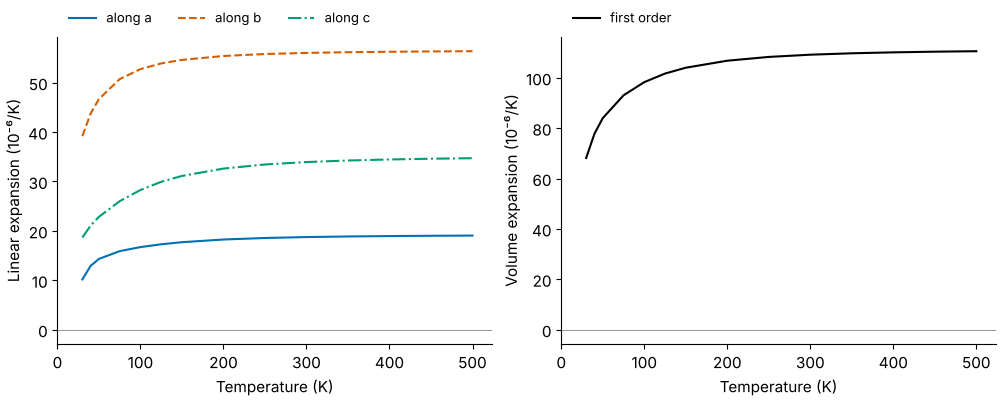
The coefficients of thermal expansion of S96, along the conventional cell's axes to first order (left) and of its volume (right). The first-order curves end before the strain from warming passes 1.7% in the mean or 3% in one direction.

#### The quasi-harmonic approximation over volume

At each of these volumes the cell's shape and the atoms were relaxed in the static potential, and the phonons were calculated again. Energies are in meV per atom, the static one being measured from the static minimum.

| Change (%) | Volume (Å³/atom) | Static energy | Static pressure (GPa) | Lowest mode (THz) | Mean (THz) | Phonons' free energy at 0 K | 300 K | 600 K | 900 K | In the fit |
| --- | --- | --- | --- | --- | --- | --- | --- | --- | --- | --- |
| −3.5 | 34.979 | 1.85 | 0.491 | 0.05 | 3.096 | 19.21 | −79.13 | −267.74 | −496.49 | no |
| −2.0 | 35.523 | 0.58 | 0.263 | 0.04 | 3.055 | 18.95 | −80.44 | −270.31 | −500.33 | no |
| −1.0 | 35.885 | 0.14 | 0.125 | 0.03 | 3.028 | 18.79 | −81.38 | −272.16 | −503.09 | no |
| 0.0 | 36.247 | 0.00 | 0.000 | 0.02 | 3.003 | 18.63 | −82.32 | −274.00 | −505.85 | no |
| 1.0 | 36.610 | 0.13 | −0.115 | 0.02i | 2.978 | 18.48 | −83.22 | −275.78 | −508.50 | no |
| 2.0 | 36.972 | 0.51 | −0.219 | 0.03i | 2.955 | 18.33 | −84.13 | −277.57 | −511.18 | no |
| 3.5 | 37.516 | 1.49 | −0.356 | 0.04i | 2.922 | 18.13 | −85.45 | −280.16 | −515.05 | no |
| 5.0 | 38.060 | 2.91 | −0.473 | 0.05i | 2.892 | 17.94 | −86.73 | −282.69 | −518.83 | no |
| 7.0 | 38.785 | 5.34 | −0.598 | 0.06i | 2.856 | 17.72 | −88.41 | −286.00 | −523.77 | no |
| 9.5 | 39.691 | 9.07 | −0.710 | 0.08i | 2.819 | 17.49 | −90.39 | −289.89 | −529.58 | no |

Modes that are imaginary or under 0.1 THz are left out of the sums, and take their entropy with them. So the fit uses the longest run of volumes round the static one in which a real lowest mode keeps a third of its frequency, the share that is left out changes by under 0.05%, the cell relaxed, and the results lie on smooth curves.

Fewer than five volumes remain, or the least free energy lies outside them even at 0 K, so this route gives no value.

#### Error bars

The first-order calculation was repeated with a supercell of 200 atoms, a mesh of 10×8×2 and strains of ±1.0%. Its lowest mode is 0.06i THz. At 300 K the two runs give the following.

| Run | α along a (10⁻⁶/K) | along b | along c | α volume | γ = αBV/Cv | Static B (GPa) | Cp (J/(K mol of atoms)) | Entropy (J/(K mol of atoms)) |
| --- | --- | --- | --- | --- | --- | --- | --- | --- |
| Main | 18.74 | 56.02 | 33.93 | 109.15 | 1.18 | 11.98 | 25.16 | 52.21 |
| Repeated | 4.08 | 63.10 | 38.30 | 109.36 | 1.19 | 12.00 | 25.18 | 52.21 |

| Value | Source | Arithmetic | Change |
| --- | --- | --- | --- |
| Volume expansion, first order (10⁻⁶/K) | supercell, mesh and strain | 109.36 − 109.15 | 0.21 |
| Grüneisen parameter, αBV/Cv | supercell, mesh and strain | 1.19 − 1.18 | 0.01 |
| Cp (J/(K mol of atoms)) | supercell, mesh and strain | 25.18 − 25.16 | 0.02 |
| Cp (J/(K mol of atoms)) | the expansion's bar | 2 × 0.21/109.15 × 0.99, which is Cp − Cv | 0.00 |
| Vibrational entropy (J/(K mol of atoms)) | supercell, mesh and strain | 52.21 − 52.21 | 0.00 |
| Static bulk modulus (GPa) | supercell, mesh and strain | 12.00 − 11.98 | 0.02 |

A value's bar is the root of the sum of the squares of its changes, and at least one in the last place that is printed.

### The polymorph's values

| At 300 K | Value | Error bar | The bar covers |
| --- | --- | --- | --- |
| Volume expansion, first order (10⁻⁶/K) | 109.2 | ±0.2 | supercell, mesh and strain |
| Grüneisen parameter, αBV/Cv | 1.18 | ±0.01 | supercell, mesh and strain |
| Cp (J/(K mol of atoms)) | 25.16 | ±0.02 | supercell, mesh and strain; the expansion's bar |
| Vibrational entropy (J/(K mol of atoms)) | 52.21 | ±0.01 | supercell, mesh and strain |
| Static bulk modulus (GPa) | 12.0 | ±0.1 | supercell, mesh and strain |
| Cp (J/(g K)) | 0.212 | ±0.001 | supercell, mesh and strain; the expansion's bar |
| Debye temperature of the hot limit, from the mean square frequency (K) | 242 | not calculated | nothing |

The linear expansion of S96 at 300 K, to first order and in 10⁻⁶/K, is:

| Run | Along a | Along b | Along c | Least principal value | Middle | Greatest |
| --- | --- | --- | --- | --- | --- | --- |
| Main | 18.7 | 56.0 | 33.9 | 18.2 | 27.4 | 63.6 |
| Repeated with other settings | 4.1 | 63.1 | 38.3 | 3.6 | 32.2 | 73.5 |

As a test, six supercells were drawn from the harmonic phonons' own distribution of displacements, with zero-point motion. This is the rms force that the harmonic constants miss in them, as a share of the whole, at the first of 100, 300 and 600 K where it passes 40%. A large share need not shift an element's mean frequency much.

| T (K) | All atoms of S96 | Li | Ag | In | I | Au |
| --- | --- | --- | --- | --- | --- | --- |
| 300 | 37% | 45% | 61% | 27% | 34% | 41% |
| 600 | 64% | 55% | 85% | 39% | 49% | 76% |

No bar covers anharmonicity beyond the quasi-harmonic level or the functional's error. For S96 the route over volume gave too little to compare with, so the expansion's bar lacks the two theories' difference, which may be its largest part. For these phonons DFT's structure of S96 was relaxed afresh in the learned potential, which changed it by −3.0% in volume and up to 0.60 Å in an atom's place. The phonons are those of the result, which can differ from the search's structure too. In S96 64% of the rms force at 600 K isn't harmonic, so its values at that temperature and above are rough. For Ag in S96 61% of the rms force isn't harmonic at 300 K, so that element's motion is rough from there. No separate long-range electric term is added to the phonons, so the splitting of longitudinal from transverse optical modes is missing at Γ and rough near it. Values above room temperature assume that the phase survives.

## Thermal conductivity of the lattice of polymorph S96

The phonons here are calculated in the learned interatomic potential that was used for the structure search.

Phonons carry heat in two ways. Each mode travels as a particle until it is scattered, which gives κ = Σ c·v·v·τ/V from its heat capacity c, group velocity v and lifetime τ. Where branches lie closer together than their widths, heat also passes between them like a wave. That second part, the coherence, comes from the terms of the Green–Kubo formula that join two different branches at one wave vector, each weighted by a Lorentzian of their difference in frequency with the sum of their widths. It is negligible in simple crystals, but its share grows with temperature, and it can dominate in large or soft cells. Both need the modes' widths, and so the cubic part of the energy.

### Polymorph S96

The structure (40 atoms in the primitive cell) is at rest in the potential, and its harmonic constants come from a supercell of 320 atoms.

#### How anharmonic it is

Six supercells were drawn at each temperature from the harmonic phonons' own distribution of displacements, with zero-point motion and without modes under 0.3 THz. The measure is the rms of the force that the harmonic constants miss, over the rms of the whole force. Perturbation theory is taken here to be rough where that passes 0.4.

| T (K) | All atoms | Li | Ag | In | I | Au |
| --- | --- | --- | --- | --- | --- | --- |
| 100 | 0.233 | 0.306 | 0.377 | 0.172 | 0.218 | 0.244 |
| 300 | 0.373 | 0.448 | 0.608 | 0.268 | 0.341 | 0.414 |
| 600 | 0.635 | 0.550 | 0.847 | 0.389 | 0.494 | 0.759 |

#### Third-order force constants

Each atom of the primitive cell was moved by ±0.03 Å along each axis, together with each atom within 6.97 Å of it, in a supercell of 240 atoms. That took 54,504 supercells. From the force F on a third atom, Φ = −[F(+,+) − F(+,−) − F(−,+) + F(−,−)]/(4h²), where h is the step. The constants were kept for the 28,488 ordered sets of three atoms, the first in the primitive cell, that all lie within that range of one another. They should not depend on the order of the three, and averaging over the orders changed them by 0.54%. They should also sum to zero over any one atom, since moving the whole crystal costs nothing. The cut-off breaks that rule slightly, and restoring it changed them by 0.44%.

#### Widths

A mode decays into two others, or merges with one, at a rate given by the golden rule, and its width is that rate over 2π. The sum runs over a mesh of 160 wave vectors, of which 84 are distinct, with tetrahedra for the conservation of energy. Natural isotopes add a width that doesn't depend on temperature. Widths here are full widths in THz, and a lifetime is τ = 1/(2π × width). These are the optical modes at Γ. The rule fails for a mode that is wider than its frequency, and overstates the isotopes' width in a flat branch. No separate long-range electric term is added to the phonons, so the splitting of longitudinal from transverse optical modes is missing at Γ and rough near it.

| Mode | THz | Width at 100 K | 300 K | 600 K | From isotopes | Lifetime at 300 K (ps) |
| --- | --- | --- | --- | --- | --- | --- |
| 4 | 0.25 | 0.0027 | 0.0082 | 0.0165 | 0.0000 | 19.3 |
| 5 | 0.30 | 0.0049 | 0.0149 | 0.0298 | 0.0000 | 10.7 |
| 6 | 0.31 | 0.0059 | 0.0180 | 0.0361 | 0.0000 | 8.83 |
| 7 | 0.37 | 0.0076 | 0.0232 | 0.0465 | 0.0000 | 6.85 |
| 8 | 0.48 | 0.0043 | 0.0133 | 0.0266 | 0.0000 | 12.0 |
| 9 | 0.51 | 0.0063 | 0.0195 | 0.0391 | 0.0000 | 8.16 |
| 10 | 0.53 | 0.0109 | 0.0334 | 0.0669 | 0.0000 | 4.76 |
| 11 | 0.57 | 0.0121 | 0.0372 | 0.0746 | 0.0000 | 4.28 |
| 12 | 0.62 | 0.0148 | 0.0456 | 0.0915 | 0.0000 | 3.49 |
| 13 | 0.67 | 0.0270 | 0.0829 | 0.1662 | 0.0000 | 1.92 |
| 14 | 0.69 | 0.0267 | 0.0820 | 0.1645 | 0.0000 | 1.94 |
| 15 | 0.71 | 0.0277 | 0.0855 | 0.1715 | 0.0000 | 1.86 |
| 16 | 0.80 | 0.0586 | 0.1807 | 0.3623 | 0.0000 | 0.881 |
| 17 | 0.81 | 0.0274 | 0.0847 | 0.1698 | 0.0000 | 1.88 |
| 18 | 0.84 | 0.0232 | 0.0714 | 0.1432 | 0.0000 | 2.23 |
| 19 | 0.89 | 0.0270 | 0.0828 | 0.1660 | 0.0000 | 1.92 |
| 20 | 0.91 | 0.0119 | 0.0367 | 0.0736 | 0.0000 | 4.34 |
| 21 | 0.93 | 0.0185 | 0.0576 | 0.1157 | 0.0000 | 2.76 |
| 22 | 0.96 | 0.0196 | 0.0605 | 0.1213 | 0.0000 | 2.63 |
| 23 | 0.97 | 0.0359 | 0.1104 | 0.2215 | 0.0000 | 1.44 |
| 24 | 1.02 | 0.0174 | 0.0539 | 0.1082 | 0.0000 | 2.95 |
| 25 | 1.03 | 0.0209 | 0.0669 | 0.1351 | 0.0000 | 2.38 |
| 26 | 1.07 | 0.0181 | 0.0562 | 0.1128 | 0.0000 | 2.83 |
| 27 | 1.09 | 0.0363 | 0.1120 | 0.2249 | 0.0000 | 1.42 |
| 28 | 1.11 | 0.0317 | 0.0967 | 0.1937 | 0.0000 | 1.65 |
| 29 | 1.11 | 0.0336 | 0.1040 | 0.2087 | 0.0001 | 1.53 |
| 30 | 1.13 | 0.0273 | 0.0851 | 0.1709 | 0.0000 | 1.87 |
| 31 | 1.17 | 0.0483 | 0.1497 | 0.3004 | 0.0000 | 1.06 |
| 32 | 1.18 | 0.0490 | 0.1507 | 0.3021 | 0.0000 | 1.06 |
| 33 | 1.20 | 0.0336 | 0.1033 | 0.2070 | 0.0000 | 1.54 |
| 34 | 1.24 | 0.0439 | 0.1353 | 0.2713 | 0.0000 | 1.18 |
| 35 | 1.28 | 0.0547 | 0.1686 | 0.3381 | 0.0001 | 0.944 |
| 36 | 1.29 | 0.0420 | 0.1288 | 0.2582 | 0.0000 | 1.24 |
| 37 | 1.32 | 0.0300 | 0.0921 | 0.1847 | 0.0000 | 1.73 |
| 38 | 1.33 | 0.0267 | 0.0814 | 0.1632 | 0.0000 | 1.95 |
| 39 | 1.33 | 0.0249 | 0.0762 | 0.1529 | 0.0000 | 2.09 |
| 40 | 1.37 | 0.0448 | 0.1370 | 0.2746 | 0.0000 | 1.16 |
| 41 | 1.38 | 0.0593 | 0.1810 | 0.3626 | 0.0000 | 0.879 |
| 42 | 1.39 | 0.0466 | 0.1419 | 0.2842 | 0.0000 | 1.12 |
| 43 | 1.43 | 0.0544 | 0.1659 | 0.3323 | 0.0000 | 0.959 |
| 44 | 1.46 | 0.0324 | 0.0983 | 0.1969 | 0.0000 | 1.62 |
| 45 | 1.48 | 0.0312 | 0.0947 | 0.1897 | 0.0000 | 1.68 |
| 46 | 1.50 | 0.0496 | 0.1523 | 0.3055 | 0.0000 | 1.05 |
| 47 | 1.52 | 0.0311 | 0.0938 | 0.1878 | 0.0000 | 1.70 |
| 48 | 1.54 | 0.0310 | 0.0948 | 0.1901 | 0.0000 | 1.68 |
| 49 | 1.54 | 0.0606 | 0.1841 | 0.3689 | 0.0000 | 0.864 |
| 50 | 1.58 | 0.0552 | 0.1690 | 0.3391 | 0.0000 | 0.942 |
| 51 | 1.59 | 0.0395 | 0.1202 | 0.2408 | 0.0000 | 1.32 |
| 52 | 1.62 | 0.0846 | 0.2546 | 0.5094 | 0.0000 | 0.625 |
| 53 | 1.63 | 0.0209 | 0.0641 | 0.1285 | 0.0000 | 2.48 |
| 54 | 1.63 | 0.0957 | 0.2877 | 0.5756 | 0.0000 | 0.553 |
| 55 | 1.64 | 0.0494 | 0.1507 | 0.3021 | 0.0000 | 1.06 |
| 56 | 1.70 | 0.1193 | 0.3583 | 0.7169 | 0.0000 | 0.444 |
| 57 | 1.72 | 0.0363 | 0.1111 | 0.2229 | 0.0000 | 1.43 |
| 58 | 1.76 | 0.0257 | 0.0777 | 0.1557 | 0.0000 | 2.05 |
| 59 | 1.76 | 0.0298 | 0.0902 | 0.1805 | 0.0000 | 1.77 |
| 60 | 1.78 | 0.0425 | 0.1294 | 0.2594 | 0.0000 | 1.23 |
| 61 | 1.83 | 0.0263 | 0.0827 | 0.1667 | 0.0000 | 1.93 |
| 62 | 1.83 | 0.0204 | 0.0626 | 0.1257 | 0.0000 | 2.54 |
| 63 | 1.89 | 0.0200 | 0.0608 | 0.1217 | 0.0000 | 2.62 |
| 64 | 2.01 | 0.0311 | 0.0943 | 0.1889 | 0.0000 | 1.69 |
| 65 | 2.14 | 0.1730 | 0.5160 | 1.0315 | 0.0006 | 0.308 |
| 66 | 2.20 | 0.0278 | 0.0846 | 0.1695 | 0.0000 | 1.88 |
| 67 | 2.21 | 0.0392 | 0.1180 | 0.2361 | 0.0000 | 1.35 |
| 68 | 2.29 | 0.1214 | 0.3652 | 0.7307 | 0.0002 | 0.436 |
| 69 | 2.29 | 0.0997 | 0.3009 | 0.6023 | 0.0002 | 0.529 |
| 70 | 2.37 | 0.1812 | 0.5463 | 1.0933 | 0.0007 | 0.291 |
| 71 | 2.40 | 0.1105 | 0.3326 | 0.6656 | 0.0004 | 0.478 |
| 72 | 2.43 | 0.0627 | 0.1906 | 0.3821 | 0.0001 | 0.834 |
| 73 | 2.45 | 0.1297 | 0.4146 | 0.8355 | 0.0009 | 0.383 |
| 74 | 2.73 | 0.0787 | 0.2330 | 0.4654 | 0.0000 | 0.683 |
| 75 | 2.76 | 0.0652 | 0.1978 | 0.3960 | 0.0015 | 0.799 |
| 76 | 2.79 | 0.0886 | 0.2620 | 0.5232 | 0.0000 | 0.608 |
| 77 | 2.85 | 0.1325 | 0.4026 | 0.8062 | 0.0005 | 0.395 |
| 78 | 2.91 | 0.1549 | 0.4650 | 0.9303 | 0.0018 | 0.341 |
| 79 | 2.97 | 0.0661 | 0.1966 | 0.3929 | 0.0003 | 0.808 |
| 80 | 3.08 | 0.1348 | 0.4078 | 0.8165 | 0.0019 | 0.389 |
| 81 | 3.58 | 0.2550 | 0.7389 | 1.4729 | 0.0061 | 0.214 |
| 82 | 3.60 | 0.1253 | 0.3632 | 0.7241 | 0.0066 | 0.430 |
| 83 | 3.70 | 0.1193 | 0.3513 | 0.7015 | 0.0049 | 0.447 |
| 84 | 3.73 | 0.1271 | 0.3709 | 0.7400 | 0.0000 | 0.429 |
| 85 | 4.08 | 0.0145 | 0.0437 | 0.0875 | 0.0000 | 3.64 |
| 86 | 4.09 | 0.0217 | 0.0665 | 0.1333 | 0.0000 | 2.39 |
| 87 | 4.11 | 0.0122 | 0.0372 | 0.0744 | 0.0000 | 4.28 |
| 88 | 4.11 | 0.0104 | 0.0324 | 0.0651 | 0.0000 | 4.91 |
| 89 | 4.63 | 0.0228 | 0.0647 | 0.1286 | 0.0000 | 2.46 |
| 90 | 4.64 | 0.0290 | 0.0817 | 0.1624 | 0.0000 | 1.95 |
| 91 | 4.68 | 0.0371 | 0.1052 | 0.2092 | 0.0000 | 1.51 |
| 92 | 4.69 | 0.0396 | 0.1118 | 0.2223 | 0.0000 | 1.42 |
| 93 | 5.20 | 0.0142 | 0.0434 | 0.0871 | 0.0000 | 3.66 |
| 94 | 5.30 | 0.0099 | 0.0305 | 0.0613 | 0.0000 | 5.21 |
| 95 | 5.31 | 0.0157 | 0.0513 | 0.1037 | 0.0000 | 3.10 |
| 96 | 5.36 | 0.0093 | 0.0292 | 0.0588 | 0.0016 | 5.16 |
| 97 | 5.43 | 0.0090 | 0.0258 | 0.0514 | 0.0001 | 6.14 |
| 98 | 5.50 | 0.0105 | 0.0299 | 0.0594 | 0.0009 | 5.18 |
| 99 | 5.63 | 0.0040 | 0.0113 | 0.0225 | 0.0006 | 13.4 |
| 100 | 5.68 | 0.0137 | 0.0379 | 0.0751 | 0.0001 | 4.19 |
| 101 | 5.79 | 0.0092 | 0.0258 | 0.0513 | 0.0003 | 6.09 |
| 102 | 5.85 | 0.0156 | 0.0433 | 0.0859 | 0.0012 | 3.58 |
| 103 | 5.89 | 0.0139 | 0.0396 | 0.0788 | 0.0089 | 3.28 |
| 104 | 6.01 | 0.0259 | 0.0779 | 0.1559 | 0.0000 | 2.04 |
| 105 | 6.12 | 0.0451 | 0.1205 | 0.2382 | 0.0000 | 1.32 |
| 106 | 6.12 | 0.0725 | 0.1932 | 0.3817 | 0.0000 | 0.824 |
| 107 | 6.14 | 0.0659 | 0.1733 | 0.3418 | 0.0000 | 0.919 |
| 108 | 6.16 | 0.0331 | 0.0871 | 0.1718 | 0.0000 | 1.83 |
| 109 | 7.29 | 0.1109 | 0.3761 | 0.7630 | 0.0000 | 0.423 |
| 110 | 7.30 | 0.1484 | 0.5109 | 1.0381 | 0.0014 | 0.311 |
| 111 | 7.67 | 0.7387 | 1.9688 | 3.8917 | 0.0000 | 0.0808 |
| 112 | 8.31 | 0.0447 | 0.1416 | 0.2855 | 0.0144 | 1.02 |
| 113 | 8.51 | 0.1571 | 0.4550 | 0.9070 | 0.7861 | 0.128 |
| 114 | 8.63 | 0.1904 | 0.5288 | 1.0487 | 0.2169 | 0.213 |
| 115 | 8.81 | 0.1202 | 0.3785 | 0.7618 | 0.1170 | 0.321 |
| 116 | 9.12 | 0.1434 | 0.3877 | 0.7661 | the rule fails | none |
| 117 | 9.19 | 0.1633 | 0.4378 | 0.8641 | 0.0000 | 0.364 |
| 118 | 9.40 | 0.0787 | 0.2063 | 0.4060 | 0.4763 | 0.233 |
| 119 | 9.52 | 0.2504 | 0.6429 | 1.2621 | 0.1844 | 0.192 |
| 120 | 9.66 | 0.2626 | 0.6991 | 1.3781 | the rule fails | none |

Over the whole mesh at 300 K, with the branches numbered by frequency and the means weighted by heat capacity:

| Branch | Mean THz | Heat capacity (kJ/(m³ K)) | Mean speed (km/s) | Mean width (THz) | Particle conductivity (mW/(m K)) |
| --- | --- | --- | --- | --- | --- |
| 1 | 0.38 | 9.5 | 0.579 | 0.0428 | 10.8 |
| 2 | 0.44 | 9.5 | 0.538 | 0.0393 | 8.1 |
| 3 | 0.48 | 9.5 | 0.464 | 0.0391 | 5.5 |
| 4 | 0.51 | 9.5 | 0.482 | 0.0413 | 5.5 |
| 5 | 0.55 | 9.5 | 0.432 | 0.0452 | 4.8 |
| 6 | 0.58 | 9.5 | 0.388 | 0.0502 | 3.0 |
| 7 | 0.61 | 9.5 | 0.374 | 0.0493 | 2.6 |
| 8 | 0.64 | 9.5 | 0.348 | 0.0562 | 2.1 |
| 9 | 0.66 | 9.5 | 0.310 | 0.0614 | 1.7 |
| 10 | 0.69 | 9.5 | 0.271 | 0.0692 | 1.3 |
| 11 | 0.71 | 9.5 | 0.245 | 0.0736 | 0.9 |
| 12 | 0.74 | 9.5 | 0.235 | 0.0682 | 0.9 |
| 13 | 0.76 | 9.5 | 0.242 | 0.0737 | 0.6 |
| 14 | 0.78 | 9.5 | 0.208 | 0.0712 | 0.5 |
| 15 | 0.80 | 9.5 | 0.203 | 0.0698 | 0.5 |
| 16 | 0.83 | 9.5 | 0.171 | 0.0728 | 0.3 |
| 17 | 0.85 | 9.5 | 0.180 | 0.0732 | 0.3 |
| 18 | 0.87 | 9.5 | 0.182 | 0.0698 | 0.3 |
| 19 | 0.89 | 9.5 | 0.147 | 0.0689 | 0.2 |
| 20 | 0.91 | 9.5 | 0.170 | 0.0644 | 0.3 |
| 21 | 0.93 | 9.5 | 0.133 | 0.0669 | 0.2 |
| 22 | 0.95 | 9.5 | 0.172 | 0.0654 | 0.3 |
| 23 | 0.97 | 9.5 | 0.158 | 0.0651 | 0.3 |
| 24 | 0.99 | 9.5 | 0.151 | 0.0605 | 0.3 |
| 25 | 1.00 | 9.5 | 0.148 | 0.0622 | 0.2 |
| 26 | 1.02 | 9.5 | 0.140 | 0.0607 | 0.2 |
| 27 | 1.04 | 9.5 | 0.146 | 0.0696 | 0.2 |
| 28 | 1.06 | 9.5 | 0.143 | 0.0701 | 0.2 |
| 29 | 1.07 | 9.5 | 0.138 | 0.0767 | 0.2 |
| 30 | 1.09 | 9.5 | 0.131 | 0.0694 | 0.2 |
| 31 | 1.11 | 9.5 | 0.165 | 0.0728 | 0.3 |
| 32 | 1.12 | 9.5 | 0.142 | 0.0773 | 0.2 |
| 33 | 1.14 | 9.5 | 0.133 | 0.0796 | 0.1 |
| 34 | 1.16 | 9.5 | 0.129 | 0.0770 | 0.1 |
| 35 | 1.19 | 9.5 | 0.158 | 0.0827 | 0.2 |
| 36 | 1.21 | 9.5 | 0.170 | 0.0890 | 0.2 |
| 37 | 1.23 | 9.5 | 0.180 | 0.0973 | 0.2 |
| 38 | 1.25 | 9.5 | 0.157 | 0.0992 | 0.2 |
| 39 | 1.27 | 9.5 | 0.175 | 0.0949 | 0.2 |
| 40 | 1.29 | 9.5 | 0.185 | 0.0962 | 0.2 |
| 41 | 1.32 | 9.5 | 0.162 | 0.1356 | 0.1 |
| 42 | 1.34 | 9.5 | 0.154 | 0.1342 | 0.2 |
| 43 | 1.36 | 9.5 | 0.180 | 0.1171 | 0.2 |
| 44 | 1.39 | 9.5 | 0.179 | 0.1230 | 0.2 |
| 45 | 1.41 | 9.5 | 0.173 | 0.1252 | 0.2 |
| 46 | 1.43 | 9.5 | 0.184 | 0.1280 | 0.2 |
| 47 | 1.45 | 9.5 | 0.188 | 0.1316 | 0.2 |
| 48 | 1.47 | 9.5 | 0.184 | 0.1162 | 0.2 |
| 49 | 1.49 | 9.5 | 0.192 | 0.1257 | 0.2 |
| 50 | 1.53 | 9.5 | 0.171 | 0.1900 | 0.2 |
| 51 | 1.56 | 9.5 | 0.131 | 0.2344 | 0.1 |
| 52 | 1.59 | 9.5 | 0.110 | 0.2431 | 0.0 |
| 53 | 1.62 | 9.5 | 0.107 | 0.2154 | 0.0 |
| 54 | 1.64 | 9.5 | 0.114 | 0.2367 | 0.0 |
| 55 | 1.68 | 9.5 | 0.122 | 0.1892 | 0.1 |
| 56 | 1.71 | 9.5 | 0.111 | 0.1704 | 0.1 |
| 57 | 1.74 | 9.5 | 0.077 | 0.1212 | 0.0 |
| 58 | 1.77 | 9.5 | 0.100 | 0.1021 | 0.1 |
| 59 | 1.80 | 9.5 | 0.126 | 0.1035 | 0.1 |
| 60 | 1.82 | 9.5 | 0.136 | 0.1015 | 0.1 |
| 61 | 1.85 | 9.5 | 0.115 | 0.1020 | 0.1 |
| 62 | 1.92 | 9.4 | 0.166 | 0.0664 | 0.3 |
| 63 | 1.95 | 9.4 | 0.174 | 0.0721 | 0.3 |
| 64 | 2.05 | 9.4 | 0.085 | 0.1672 | 0.0 |
| 65 | 2.12 | 9.4 | 0.110 | 0.3944 | 0.0 |
| 66 | 2.19 | 9.4 | 0.180 | 0.2612 | 0.1 |
| 67 | 2.23 | 9.4 | 0.081 | 0.1139 | 0.0 |
| 68 | 2.27 | 9.4 | 0.113 | 0.2691 | 0.0 |
| 69 | 2.32 | 9.4 | 0.059 | 0.3832 | 0.0 |
| 70 | 2.40 | 9.4 | 0.104 | 0.3814 | 0.0 |
| 71 | 2.42 | 9.4 | 0.110 | 0.2704 | 0.0 |
| 72 | 2.44 | 9.4 | 0.108 | 0.3319 | 0.0 |
| 73 | 2.47 | 9.4 | 0.086 | 0.4666 | 0.0 |
| 74 | 2.76 | 9.4 | 0.054 | 0.2430 | 0.0 |
| 75 | 2.79 | 9.4 | 0.064 | 0.1885 | 0.0 |
| 76 | 2.83 | 9.4 | 0.067 | 0.2829 | 0.0 |
| 77 | 2.85 | 9.4 | 0.034 | 0.3891 | 0.0 |
| 78 | 2.91 | 9.4 | 0.048 | 0.3614 | 0.0 |
| 79 | 3.01 | 9.3 | 0.143 | 0.2187 | 0.1 |
| 80 | 3.09 | 9.3 | 0.094 | 0.3192 | 0.0 |
| 81 | 3.58 | 9.3 | 0.061 | 0.5965 | 0.0 |
| 82 | 3.61 | 9.3 | 0.049 | 0.4014 | 0.0 |
| 83 | 3.69 | 9.3 | 0.037 | 0.5100 | 0.0 |
| 84 | 3.70 | 9.2 | 0.054 | 0.4342 | 0.0 |
| 85 | 4.08 | 9.2 | 0.025 | 0.0492 | 0.0 |
| 86 | 4.09 | 9.2 | 0.025 | 0.0504 | 0.0 |
| 87 | 4.11 | 9.2 | 0.020 | 0.0417 | 0.0 |
| 88 | 4.12 | 9.2 | 0.037 | 0.0443 | 0.0 |
| 89 | 4.61 | 9.1 | 0.034 | 0.0756 | 0.0 |
| 90 | 4.62 | 9.1 | 0.031 | 0.0864 | 0.0 |
| 91 | 4.66 | 9.1 | 0.024 | 0.1327 | 0.0 |
| 92 | 4.69 | 9.1 | 0.022 | 0.1212 | 0.0 |
| 93 | 5.23 | 9.0 | 0.061 | 0.1438 | 0.0 |
| 94 | 5.37 | 9.0 | 0.128 | 0.0258 | 0.4 |
| 95 | 5.39 | 9.0 | 0.141 | 0.0376 | 0.4 |
| 96 | 5.41 | 8.9 | 0.139 | 0.0215 | 0.7 |
| 97 | 5.47 | 8.9 | 0.105 | 0.0232 | 0.3 |
| 98 | 5.50 | 8.9 | 0.079 | 0.0302 | 0.1 |
| 99 | 5.58 | 8.9 | 0.139 | 0.0431 | 0.6 |
| 100 | 5.60 | 8.9 | 0.159 | 0.0257 | 0.9 |
| 101 | 5.80 | 8.9 | 0.123 | 0.0322 | 0.3 |
| 102 | 5.84 | 8.9 | 0.104 | 0.0337 | 0.2 |
| 103 | 5.88 | 8.8 | 0.078 | 0.0478 | 0.1 |
| 104 | 5.92 | 8.8 | 0.119 | 0.0476 | 0.2 |
| 105 | 6.13 | 8.8 | 0.022 | 0.1873 | 0.0 |
| 106 | 6.13 | 8.8 | 0.026 | 0.1426 | 0.0 |
| 107 | 6.15 | 8.8 | 0.025 | 0.0934 | 0.0 |
| 108 | 6.16 | 8.8 | 0.029 | 0.0667 | 0.0 |
| 109 | 7.45 | 8.5 | 0.329 | 0.7727 | 0.1 |
| 110 | 7.47 | 8.5 | 0.336 | 0.7795 | 0.1 |
| 111 | 7.79 | 8.4 | 0.275 | 1.0819 | 0.0 |
| 112 | 8.35 | 8.2 | 0.181 | 1.1392 | 0.0 |
| 113 | 8.45 | 8.2 | 0.200 | 1.1895 | 0.0 |
| 114 | 8.55 | 8.2 | 0.208 | 1.6067 | 0.0 |
| 115 | 8.66 | 8.1 | 0.282 | 1.0647 | 0.1 |
| 116 | 9.11 | 8.0 | 0.093 | the rule fails | 0.0 |
| 117 | 9.14 | 8.0 | 0.121 | 2.0137 | 0.0 |
| 118 | 9.32 | 7.9 | 0.262 | 0.9648 | 0.0 |
| 119 | 9.54 | 7.9 | 0.247 | 1.0643 | 0.0 |
| 120 | 9.66 | 7.8 | 0.114 | the rule fails | 0.0 |

The heat capacity comes to 1.11 MJ/(m³ K), and the last column to 0.0628 W/(m K). The mean mode moves at 0.16 km/s and has a width of 0.25 THz, against a mean spacing between branches of 9.74/120 = 0.081 THz. Weighted by the particle conductivity, the median speed is 0.68 km/s, the median lifetime 5.2 ps and the median mean free path 3.3 nm.

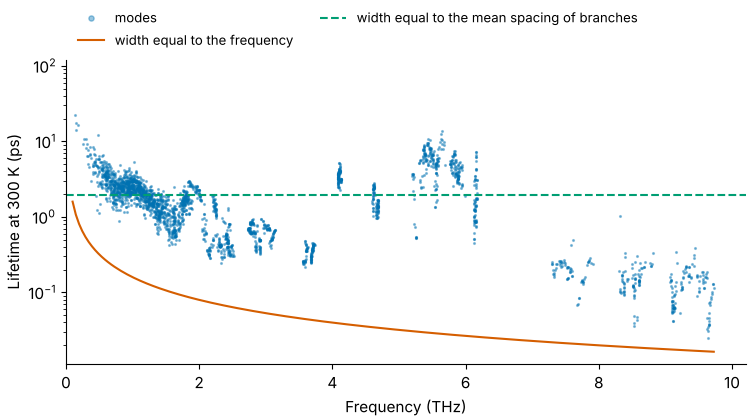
The lifetimes at 300 K of 2,500 modes of S96, picked at random from the mesh's distinct wave vectors. Modes below the dashed line overlap their neighbours, as do some above it where branches crowd. Below the solid line a mode would hardly oscillate, and none of those drawn lies there. The short lifetimes in flat branches from 9.1 THz up are probably artefacts of the rule for isotopes, which fails there.

#### The conductivity

Conductivities are in W/(m K). x, y and z are the Cartesian axes in which the conventional cell's unit vectors are a = (1.000, −0.001, 0.001), b = (−0.391, 0.920, 0.003), c = (−0.001, −0.089, 0.996).

| T (K) | xx | yy | zz | yz | xz | xy | Mean as particles | Mean between branches | Mean in total | Width ÷ frequency, capped at 100%, mean by heat capacity |
| --- | --- | --- | --- | --- | --- | --- | --- | --- | --- | --- |
| 50 | 0.572 | 0.490 | 0.228 | 0.013 | 0.011 | 0.014 | 0.372 | 0.058 | 0.430 | 1.3% |
| 100 | 0.358 | 0.275 | 0.173 | 0.001 | 0.009 | 0.005 | 0.184 | 0.084 | 0.269 | 2.6% |
| 150 | 0.289 | 0.211 | 0.160 | −0.002 | 0.008 | 0.002 | 0.124 | 0.096 | 0.220 | 3.7% |
| 200 | 0.254 | 0.181 | 0.155 | −0.003 | 0.007 | 0.001 | 0.094 | 0.103 | 0.197 | 4.9% |
| 300 | 0.218 | 0.153 | 0.150 | −0.003 | 0.006 | 0.000 | 0.063 | 0.111 | 0.174 | 7.3% |
| 400 | 0.200 | 0.141 | 0.149 | −0.002 | 0.005 | 0.000 | 0.047 | 0.116 | 0.163 | 9.7% |
| 500 | 0.189 | 0.135 | 0.148 | 0.000 | 0.005 | −0.001 | 0.038 | 0.120 | 0.158 | 12.1% |
| 600 | 0.182 | 0.133 | 0.147 | 0.002 | 0.004 | −0.001 | 0.032 | 0.123 | 0.154 | 14.5% |
| 750 | 0.175 | 0.131 | 0.147 | 0.004 | 0.003 | −0.001 | 0.025 | 0.126 | 0.151 | 18.1% |
| 900 | 0.171 | 0.132 | 0.147 | 0.006 | 0.003 | −0.001 | 0.021 | 0.129 | 0.150 | 21.7% |

At 300 K the principal values are 0.148, 0.155 and 0.219, and the terms between branches give 64% of the mean. From 300 to 600 K the mean goes as T to the power −0.17, where particles with a classical heat capacity would give −1. The value at 50 K hangs on few modes, and is the least sure.

With the heat capacity C, the mean conductivity gives the diffusivity κ/C, which sets how fast a change of temperature spreads, and the effusivity √(κC), which sets how much heat a surface takes up.

| T (K) | κ (W/(m K)) | C (MJ/(m³ K)) | Diffusivity (mm²/s) | Effusivity (W √s/(m² K)) |
| --- | --- | --- | --- | --- |
| 100 | 0.269 | 0.926 | 0.290 | 500 |
| 300 | 0.174 | 1.11 | 0.157 | 440 |
| 600 | 0.154 | 1.13 | 0.136 | 420 |

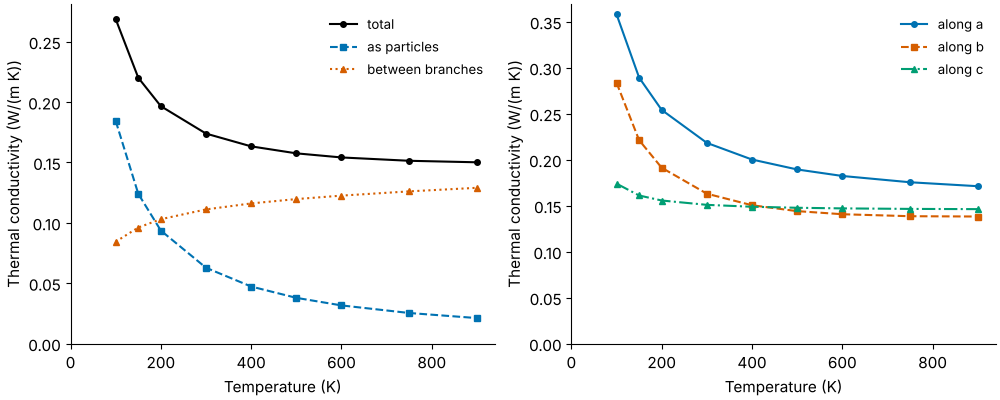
The lattice's thermal conductivity of S96, from the first run (on a mesh, with Lorentzian lines), as the mean over directions with its two parts (left), and in total along the conventional cell's axes (right).

#### Which phonons carry it

| Frequency (THz) | Particle conductivity at 300 K (mW/(m K)) |
| --- | --- |
| 0.00 to 0.49 | 32.8 |
| 0.49 to 0.97 | 18.2 |
| 0.97 to 1.46 | 4.8 |
| 1.46 to 1.95 | 1.7 |
| 1.95 to 2.43 | 0.4 |
| 2.43 to 2.92 | 0.1 |
| 2.92 to 3.41 | 0.1 |
| 3.41 to 3.90 | 0.0 |
| 3.90 to 4.38 | 0.0 |
| 4.38 to 4.87 | 0.0 |
| 4.87 to 5.36 | 0.4 |
| 5.36 to 5.84 | 3.5 |
| 5.84 to 6.33 | 0.4 |
| 6.33 to 6.82 | 0.0 |
| 6.82 to 7.30 | 0.0 |
| 7.30 to 7.79 | 0.2 |
| 7.79 to 8.28 | 0.0 |
| 8.28 to 8.76 | 0.1 |
| 8.76 to 9.25 | 0.0 |
| 9.25 to 9.74 | 0.1 |

| Mean free path up to (nm) | Share of the particle conductivity |
| --- | --- |
| 0.060 | 0.4% |
| 0.12 | 1.3% |
| 0.24 | 3.2% |
| 0.48 | 9.8% |
| 0.96 | 20.8% |
| 1.9 | 33.1% |
| 3.9 | 54.7% |
| 7.7 | 74.1% |
| 15 | 90.3% |
| 31 | 97.3% |

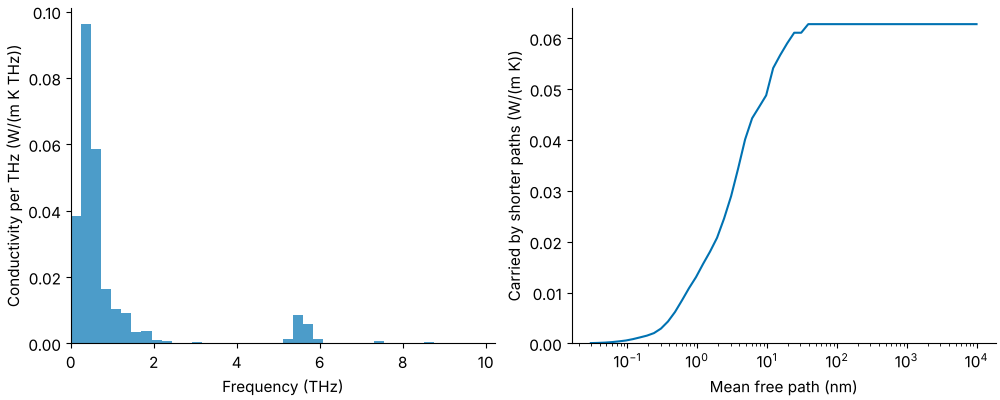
Which phonons of S96 carry the particle part of the conductivity at 300 K, by frequency (left) and accumulated over mean free path (right). Half of it comes from under 0.5 THz, and half from paths shorter than 3.3 nm.

Walls a distance L apart add a rate of about v/L to each mode. This is the mean conductivity with them, taking the terms between branches as unchanged, beside that of an isotopically pure crystal.

| T (K) | Large crystal | L = 10 nm | L = 30 nm | L = 100 nm | L = 1,000 nm | No isotopes |
| --- | --- | --- | --- | --- | --- | --- |
| 100 | 0.269 | 0.177 | 0.213 | 0.244 | 0.265 | 0.270 |
| 300 | 0.174 | 0.156 | 0.165 | 0.171 | 0.173 | 0.175 |
| 600 | 0.154 | 0.148 | 0.152 | 0.153 | 0.154 | 0.154 |

#### Convergence

At 300 K, as means over directions in W/(m K):

| Run | Wave vectors | Range of the constants (Å) | As particles | Between branches | Total |
| --- | --- | --- | --- | --- | --- |
| Main | 160 | 6.97 | 0.063 | 0.111 | 0.174 |
| Coarser mesh | 48 | 6.97 | 0.060 | 0.111 | 0.171 |
| Coarser mesh and shorter range | 48 | 5.73 | 0.057 | 0.111 | 0.168 |

The conductivity of S96 by mesh, at 300 K in W/(m K):

| Run | Wave vectors | Of those, on the line through Γ along the cell's longest repeat | Along that repeat | Along a | Along b | Along c | Mean | Largest share of the particle part in one mode and its images |
| --- | --- | --- | --- | --- | --- | --- | --- | --- |
| Main | 160 | 2 | 0.150 | 0.218 | 0.163 | 0.151 | 0.174 | 3% |
| Second run | 189 | 3 | 0.161 | 0.216 | 0.160 | 0.162 | 0.176 | 3% |

The runs' differences give an error bar on the mean at 300 K. Where the finer mesh gives more, what a mesh misses is taken to go as its spacing.

| Source | Arithmetic | Change (W/(m K)) |
| --- | --- | --- |
| Mesh, carried on to an endless one | (0.174 − 0.171)/(∛(160/48) − 1) | 0.006 |
| Range of the constants | 0.168 − 0.171 | −0.003 |

The root of the sum of their squares is 0.007 W/(m K).

A finite mesh misses the longest sound waves, and relaxation times treat collisions that keep the crystal momentum as if they resisted the flow. Both tend to make the value too low, and leaving out four-phonon scattering and defects makes it too high.

### The polymorph's values

At 300 K the mean is 0.174 ± 0.007 W/(m K). That bar is the mean's alone, and covers the mesh and the range of the third-order constants, but those constants weren't tested against DFT for S96. It doesn't cover the harmonic supercell's size, four-phonon scattering, the shift of frequencies with temperature or defects, which may matter more.

At 300 K S96 conducts 0.218, 0.163 and 0.151 W/(m K) along its conventional axes a, b and c. Half of its particle part comes from mean free paths under 3.3 nm, and grains of 30 nm would bring the mean down to 0.165 W/(m K).

The main mesh of S96 misses the sound waves that run straight along the cell's longest repeat. It gives 0.150 W/(m K) that way at 300 K, against 0.161 on 189 wave vectors, which include them, and the mean goes from 0.174 to 0.176. A mesh that is fine along that line and coarse across it can overstate those waves instead. The bar doesn't cover this, and the anisotropy and the course with temperature in that direction are no surer than these differences. The formula for the coherence counts beating within one layer, chain or molecular unit as flow, even where no force joins that unit to the next. So it can overstate the conductivity across weak bonds, and with it the mean, which the bar doesn't cover. For these phonons DFT's structure of S96 was relaxed afresh in the learned potential, which changed it by −3.0% in volume and up to 0.60 Å in an atom's place. The phonons are those of the result, which can differ from the search's structure too. In S96 64% of the rms force at 600 K isn't harmonic, so its values at that temperature and above are rough. For Ag in S96 61% of the rms force isn't harmonic at 300 K, so that element's motion is rough from there. No separate long-range electric term is added to the phonons, so the splitting of longitudinal from transverse optical modes is missing at Γ and rough near it. The values are for a perfect crystal, and assume that the phase survives at each temperature.



Further known sources of error: the Lorentzian lines, which overstate the terms between branches; the mesh of k-points or wave vectors.

## Powder patterns and thermal motion of polymorph S96

DFT here is VASP in r²SCAN+rVV10.

The phonons here are calculated in the learned interatomic potential that was used for the structure search.

A powder pattern is how a laboratory would recognise the phase. The lines' places follow from the cell by Bragg's law, λ = 2d sin θ, and their strengths from the structure factor F = Σ f·exp(−2π² g·U·g)·exp(2πi g·r), summed over the atoms. Here g is the reciprocal vector of length 1/d, r an atom's place, U its tensor of mean square displacements, and f its scattering strength. For X-rays f starts at the atomic number and falls with sin θ/λ, and for neutrons it's a fixed length, which doesn't grow with the atomic number. Both come from standard tables for neutral, natural atoms. The wavelength is set to λ = 1.5406 Å (copper Kα₁) throughout.

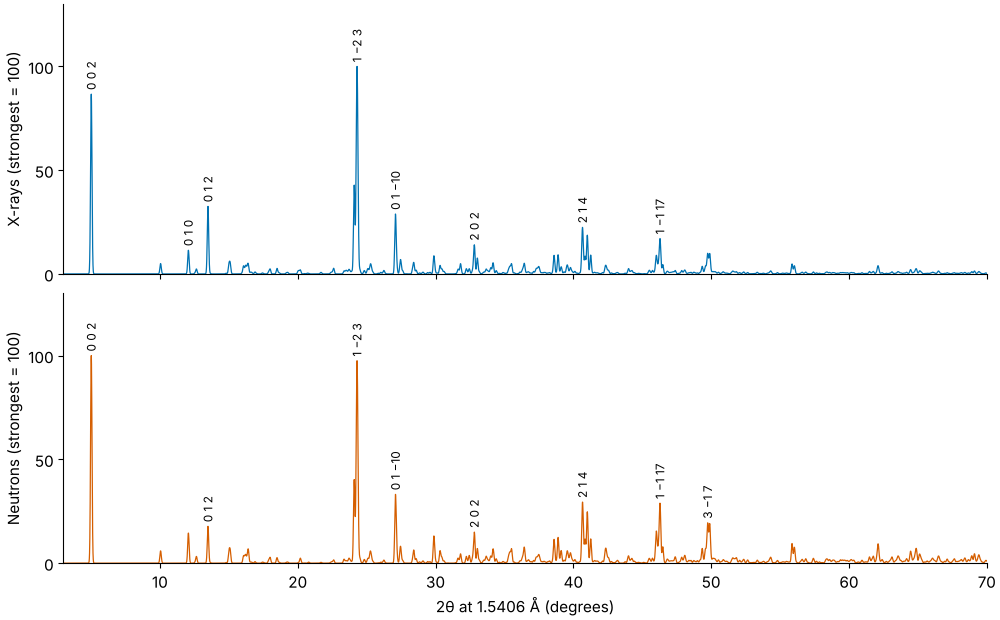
The calculated powder pattern of S96, for X-rays (top) and neutrons (bottom). Lines are given a full width of 0.12°, and some strong peaks are labelled, in the conventional cell of S96, by the reflection that adds the most at their top.

### Polymorph S96

DFT's static cell, in P1, has a = 5.939, b = 7.782 and c = 34.937 Å, with α = 94.3°, β = 90.1° and γ = 111.7°. The thermal strain comes from the learned potential's phonons in twelve strained cells. To first order it is the elastic compliance times Σ E·γ/V, where E is a mode's energy with its zero-point part, γ its Grüneisen tensor and V the volume. At 300 K that gives 0.59%, 1.71% and 1.10% along a, b and c. The cell then has a = 5.974, b = 7.917 and c = 35.320 Å, with α = 94.8°, β = 90.0° and γ = 111.6°, which is 3.4% larger in volume. The fractional coordinates are left as DFT's.

#### Thermal motion

An atom of mass m has U = Σ E·e·e*/(m·ω²), averaged over the mesh's wave vectors and summed over the branches, where E is a mode's energy with its zero-point part and e the atom's part of its eigenvector. These come from the learned potential's harmonic phonons, on a mesh of 14×12×2. A finite mesh misses a little of the longest waves' motion. At 300 K the distinct sites have the following, in Å², with B = 8π²U for the mean.

| Element and Wyckoff letter | x | y | z | Least U | Middle | Greatest | Mean U | B |
| --- | --- | --- | --- | --- | --- | --- | --- | --- |
| Li a | 0.5761 | 0.0957 | 0.9617 | 0.0419 | 0.0448 | 0.0487 | 0.0451 | 3.56 |
| Li a | 0.7358 | 0.4135 | 0.7992 | 0.0424 | 0.0496 | 0.0599 | 0.0506 | 4.00 |
| Li a | 0.0612 | 0.1127 | 0.4541 | 0.0361 | 0.0490 | 0.0742 | 0.0531 | 4.19 |
| Li a | 0.2312 | 0.4495 | 0.2950 | 0.0422 | 0.0505 | 0.0598 | 0.0508 | 4.01 |
| Ag a | 0.7261 | 0.5801 | 0.7085 | 0.0308 | 0.0428 | 0.0551 | 0.0429 | 3.39 |
| Ag a | 0.9027 | 0.7078 | 0.6337 | 0.0324 | 0.0561 | 0.1004 | 0.0630 | 4.97 |
| Ag a | 0.3470 | 0.6284 | 0.2053 | 0.0347 | 0.0441 | 0.0540 | 0.0443 | 3.50 |
| Ag a | 0.4382 | 0.7703 | 0.1272 | 0.0424 | 0.0536 | 0.0604 | 0.0521 | 4.12 |
| In a | 0.9553 | 0.9181 | 0.5417 | 0.0278 | 0.0410 | 0.0449 | 0.0379 | 2.99 |
| In a | 0.1562 | 0.2564 | 0.8813 | 0.0295 | 0.0304 | 0.0315 | 0.0305 | 2.40 |
| In a | 0.9991 | 0.9384 | 0.0421 | 0.0294 | 0.0303 | 0.0306 | 0.0301 | 2.38 |
| In a | 0.6541 | 0.2832 | 0.3766 | 0.0297 | 0.0327 | 0.0364 | 0.0329 | 2.60 |
| I a | 0.1802 | 0.7961 | 0.9806 | 0.0291 | 0.0374 | 0.0496 | 0.0387 | 3.05 |
| I a | 0.1853 | 0.9147 | 0.6997 | 0.0339 | 0.0393 | 0.0439 | 0.0390 | 3.08 |
| I a | 0.6625 | 0.7362 | 0.7843 | 0.0296 | 0.0414 | 0.0436 | 0.0382 | 3.02 |
| I a | 0.0730 | 0.6233 | 0.5601 | 0.0367 | 0.0434 | 0.0586 | 0.0462 | 3.65 |
| I a | 0.3509 | 0.2135 | 0.5210 | 0.0412 | 0.0427 | 0.0538 | 0.0459 | 3.62 |
| I a | 0.3308 | 0.1167 | 0.8185 | 0.0292 | 0.0369 | 0.0533 | 0.0398 | 3.14 |
| I a | 0.8446 | 0.2618 | 0.7295 | 0.0312 | 0.0376 | 0.0461 | 0.0383 | 3.03 |
| I a | 0.4791 | 0.3988 | 0.9424 | 0.0287 | 0.0372 | 0.0505 | 0.0388 | 3.06 |
| I a | 0.7548 | 0.0141 | 0.6065 | 0.0336 | 0.0466 | 0.0563 | 0.0455 | 3.59 |
| I a | 0.7585 | 0.9581 | 0.8996 | 0.0289 | 0.0351 | 0.0516 | 0.0385 | 3.04 |
| I a | 0.4525 | 0.3988 | 0.6376 | 0.0307 | 0.0443 | 0.0472 | 0.0407 | 3.21 |
| I a | 0.0540 | 0.5551 | 0.8620 | 0.0289 | 0.0401 | 0.0483 | 0.0391 | 3.09 |
| I a | 0.6586 | 0.8188 | 0.4769 | 0.0319 | 0.0490 | 0.0575 | 0.0461 | 3.64 |
| I a | 0.7244 | 0.9849 | 0.1935 | 0.0339 | 0.0344 | 0.0417 | 0.0367 | 2.90 |
| I a | 0.1833 | 0.7749 | 0.2756 | 0.0298 | 0.0429 | 0.0438 | 0.0388 | 3.06 |
| I a | 0.6005 | 0.6372 | 0.0591 | 0.0291 | 0.0373 | 0.0440 | 0.0368 | 2.91 |
| I a | 0.8940 | 0.2377 | 0.0236 | 0.0279 | 0.0348 | 0.0535 | 0.0388 | 3.06 |
| I a | 0.8394 | 0.1463 | 0.3146 | 0.0311 | 0.0385 | 0.0550 | 0.0415 | 3.28 |
| I a | 0.3595 | 0.2847 | 0.2291 | 0.0315 | 0.0369 | 0.0458 | 0.0381 | 3.00 |
| I a | 0.9670 | 0.4194 | 0.4390 | 0.0325 | 0.0395 | 0.0659 | 0.0460 | 3.63 |
| I a | 0.3080 | 0.0774 | 0.1049 | 0.0287 | 0.0382 | 0.0522 | 0.0397 | 3.13 |
| I a | 0.2613 | 0.9796 | 0.3941 | 0.0328 | 0.0353 | 0.0549 | 0.0410 | 3.24 |
| I a | 0.0010 | 0.4609 | 0.1401 | 0.0299 | 0.0376 | 0.0404 | 0.0360 | 2.84 |
| I a | 0.5566 | 0.5836 | 0.3570 | 0.0291 | 0.0409 | 0.0529 | 0.0409 | 3.23 |
| Au a | 0.2680 | 0.5022 | 0.7509 | 0.0326 | 0.0387 | 0.0442 | 0.0385 | 3.04 |
| Au a | 0.3162 | 0.6482 | 0.6726 | 0.0358 | 0.0400 | 0.0419 | 0.0392 | 3.10 |
| Au a | 0.7724 | 0.5459 | 0.2469 | 0.0336 | 0.0396 | 0.0430 | 0.0387 | 3.06 |
| Au a | 0.8384 | 0.7049 | 0.1703 | 0.0344 | 0.0371 | 0.0408 | 0.0375 | 2.96 |

| T (K) | Mean U of Li | Mean U of Ag | Mean U of In | Mean U of I | Mean U of Au |
| --- | --- | --- | --- | --- | --- |
| 0 | 0.0106 | 0.0034 | 0.0023 | 0.0028 | 0.0023 |
| 100 | 0.0207 | 0.0172 | 0.0112 | 0.0137 | 0.0130 |
| 200 | 0.0348 | 0.0338 | 0.0220 | 0.0270 | 0.0257 |
| 300 | 0.0499 | 0.0506 | 0.0328 | 0.0404 | 0.0385 |
| 400 | 0.0655 | 0.0674 | 0.0437 | 0.0538 | 0.0513 |
| 600 | 0.0970 | 0.1010 | 0.0655 | 0.0806 | 0.0769 |
| 900 | 0.1447 | 0.1514 | 0.0982 | 0.1208 | 0.1153 |

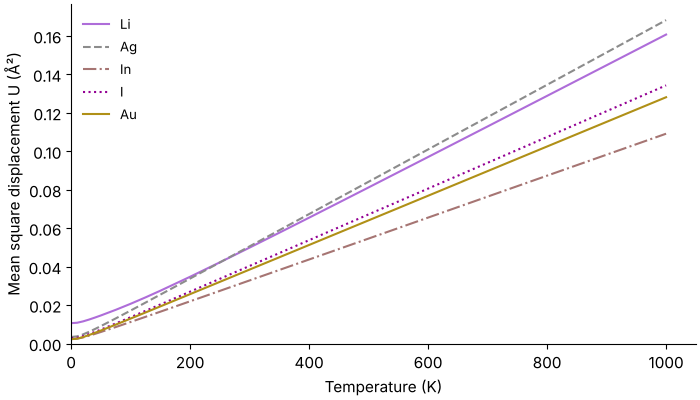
The harmonic mean square displacement along one direction in S96, averaged over directions and over each element's atoms. What remains at 0 K is zero-point motion.

#### The strongest X-ray line, worked through

For 0 0 2, d = 17.5885 Å, so 2θ = 5.02° and sin θ/λ = 0.0284 per Å. Each element's sum is over its atoms in the calculated cell of 40, and holds their phases and thermal factors.

| Element | f (electrons) | Sum, real part | Imaginary part |
| --- | --- | --- | --- |
| Li | 2.89 | 0.066 | −2.118 |
| Ag | 46.71 | −1.847 | 3.017 |
| In | 48.66 | 1.824 | −0.989 |
| I | 52.64 | 0.378 | −0.405 |
| Au | 78.62 | −3.093 | 1.693 |

Adding f times each sum gives |F| = 296.7 electrons. The line's strength is |F|² times the number of equivalent reflections, 2, times the Lorentz and polarisation factor (1 + cos²2θ)/(sin²θ·cos θ) = 1039.7. Neutrons have the same form without the factor 1 + cos²2θ.

#### Lines

From 2θ = 3.1° to 70°, 187 distinct reflections reach 1% of the strongest for X-rays or for neutrons. These are the 150 strongest. Reflections that overlap are listed apart.

| h k l | d (Å) | 2θ (°) | Equivalents | X-ray F (electrons) | X-ray strength (strongest = 100) | Neutron F (fm) | Neutron strength (strongest = 100) |
| --- | --- | --- | --- | --- | --- | --- | --- |
| 0 0 2 | 17.5885 | 5.02 | 2 | 296.7 | 100.0 | 38.2 | 100.0 |
| 0 0 4 | 8.7942 | 10.05 | 2 | 143.1 | 5.8 | 18.6 | 5.9 |
| 0 1 0 | 7.3288 | 12.07 | 2 | 257.8 | 12.9 | 34.5 | 14.3 |
| 0 1 −2 | 6.9920 | 12.65 | 2 | 123.8 | 2.7 | 17.1 | 3.2 |
| 0 1 2 | 6.5588 | 13.49 | 2 | 492.1 | 37.6 | 43.0 | 17.7 |
| 0 1 −4 | 5.8970 | 15.01 | 2 | 198.3 | 4.9 | 25.9 | 5.2 |
| 0 0 6 | 5.8628 | 15.10 | 2 | 209.3 | 5.4 | 27.0 | 5.6 |
| 1 −1 0 | 5.5143 | 16.06 | 2 | 120.0 | 1.6 | 11.8 | 1.0 |
| 1 0 −1 | 5.5103 | 16.07 | 2 | 158.0 | 2.7 | 18.7 | 2.4 |
| 1 −1 1 | 5.4769 | 16.17 | 2 | 125.0 | 1.7 | 18.1 | 2.2 |
| 1 0 1 | 5.4541 | 16.24 | 2 | 189.7 | 3.8 | 20.7 | 2.9 |
| −1 1 1 | 5.4192 | 16.34 | 2 | 166.5 | 2.9 | 18.3 | 2.2 |
| 0 1 4 | 5.3964 | 16.41 | 2 | 206.5 | 4.4 | 30.1 | 5.9 |
| 1 0 3 | 4.9530 | 17.89 | 2 | 114.6 | 1.1 | 15.5 | 1.3 |
| −1 1 3 | 4.9249 | 18.00 | 2 | 175.5 | 2.7 | 22.0 | 2.6 |
| 0 1 −6 | 4.7933 | 18.50 | 2 | 192.8 | 3.0 | 22.6 | 2.6 |
| 1 0 −5 | 4.4296 | 20.03 | 2 | 144.4 | 1.4 | 6.0 | 0.2 |
| 0 0 8 | 4.3971 | 20.18 | 2 | 154.6 | 1.6 | 19.7 | 1.7 |
| 0 1 −8 | 3.9297 | 22.61 | 2 | 240.5 | 3.1 | 21.0 | 1.5 |
| 1 1 −1 | 3.8055 | 23.36 | 2 | 174.1 | 1.5 | 23.6 | 1.8 |
| 1 −1 7 | 3.7800 | 23.52 | 2 | 159.7 | 1.3 | 14.1 | 0.6 |
| 1 1 1 | 3.7495 | 23.71 | 2 | 214.4 | 2.2 | 25.6 | 2.1 |
| −1 2 1 | 3.7164 | 23.93 | 2 | 171.1 | 1.4 | 15.6 | 0.8 |
| 1 1 −3 | 3.6901 | 24.10 | 2 | 1022.5 | 49.1 | 113.9 | 40.0 |
| 1 0 7 | 3.6649 | 24.27 | 2 | 936.3 | 40.6 | 104.9 | 33.5 |
| 1 −2 3 | 3.6600 | 24.30 | 2 | 1074.8 | 53.4 | 122.7 | 45.7 |
| 0 2 −2 | 3.6536 | 24.34 | 2 | 215.8 | 2.1 | 29.0 | 2.5 |
| −1 1 7 | 3.6519 | 24.35 | 2 | 1004.7 | 46.4 | 112.5 | 38.2 |
| 0 1 8 | 3.6293 | 24.51 | 2 | 172.1 | 1.3 | 23.9 | 1.7 |
| 1 −2 4 | 3.5522 | 25.05 | 2 | 190.2 | 1.6 | 18.7 | 1.0 |
| 1 1 3 | 3.5428 | 25.12 | 2 | 220.6 | 2.1 | 25.2 | 1.8 |
| 0 2 2 | 3.5246 | 25.25 | 2 | 280.4 | 3.4 | 38.1 | 4.1 |
| −1 2 3 | 3.5141 | 25.32 | 2 | 278.3 | 3.3 | 31.8 | 2.8 |
| 1 0 8 | 3.3920 | 26.25 | 2 | 214.9 | 1.8 | 23.0 | 1.4 |
| 0 1 −10 | 3.2888 | 27.09 | 2 | 922.4 | 31.2 | 111.4 | 30.6 |
| 0 2 4 | 3.2794 | 27.17 | 2 | 352.5 | 4.5 | 50.0 | 6.1 |
| 1 1 5 | 3.2499 | 27.42 | 2 | 233.0 | 1.9 | 30.1 | 2.2 |
| 1 0 −9 | 3.2469 | 27.45 | 2 | 304.9 | 3.3 | 38.5 | 3.6 |
| 1 −1 9 | 3.2421 | 27.49 | 2 | 313.1 | 3.5 | 37.7 | 3.4 |
| −1 2 5 | 3.2272 | 27.62 | 2 | 218.7 | 1.7 | 22.5 | 1.2 |
| 1 0 9 | 3.1467 | 28.34 | 2 | 270.2 | 2.4 | 24.6 | 1.4 |
| −1 1 9 | 3.1380 | 28.42 | 2 | 286.8 | 2.7 | 35.0 | 2.7 |
| 1 1 −7 | 3.1371 | 28.43 | 2 | 300.4 | 3.0 | 37.8 | 3.2 |
| 1 −2 7 | 3.1196 | 28.59 | 2 | 253.2 | 2.1 | 31.2 | 2.2 |
| 0 2 6 | 2.9889 | 29.87 | 2 | 413.9 | 5.1 | 55.2 | 6.2 |
| 2 −1 0 | 2.9869 | 29.89 | 2 | 409.6 | 5.0 | 58.2 | 6.9 |
| 2 −1 2 | 2.9451 | 30.32 | 2 | 313.5 | 2.8 | 43.1 | 3.7 |
| −2 1 2 | 2.9443 | 30.33 | 2 | 231.5 | 1.5 | 32.4 | 2.1 |
| 1 1 7 | 2.9342 | 30.44 | 2 | 178.4 | 0.9 | 27.6 | 1.5 |
| 0 0 12 | 2.9314 | 30.47 | 2 | 250.8 | 1.8 | 25.9 | 1.3 |
| 1 1 −9 | 2.8240 | 31.66 | 2 | 267.7 | 1.9 | 27.7 | 1.4 |
| 1 0 −11 | 2.8116 | 31.80 | 2 | 267.4 | 1.9 | 27.9 | 1.4 |
| 1 −2 9 | 2.8115 | 31.80 | 2 | 245.1 | 1.6 | 25.1 | 1.1 |
| 1 −1 11 | 2.8089 | 31.83 | 2 | 280.2 | 2.0 | 29.5 | 1.6 |
| 2 0 0 | 2.7749 | 32.23 | 2 | 331.9 | 2.8 | 41.7 | 3.1 |
| 2 −2 0 | 2.7572 | 32.45 | 2 | 281.7 | 2.0 | 40.7 | 2.9 |
| 2 −2 2 | 2.7384 | 32.67 | 2 | 224.9 | 1.2 | 32.2 | 1.8 |
| 1 0 11 | 2.7318 | 32.76 | 2 | 316.8 | 2.5 | 39.1 | 2.6 |
| 2 0 2 | 2.7271 | 32.81 | 2 | 653.8 | 10.4 | 69.9 | 8.4 |
| −1 1 11 | 2.7257 | 32.83 | 2 | 439.8 | 4.7 | 56.1 | 5.4 |
| −2 2 2 | 2.7096 | 33.03 | 2 | 605.6 | 8.8 | 64.2 | 7.0 |
| 0 2 8 | 2.6982 | 33.18 | 2 | 224.5 | 1.2 | 29.8 | 1.5 |
| 2 −2 4 | 2.6573 | 33.70 | 2 | 215.7 | 1.1 | 30.8 | 1.5 |
| 1 2 −1 | 2.6499 | 33.80 | 2 | 256.9 | 1.5 | 28.4 | 1.3 |
| 1 1 9 | 2.6344 | 34.00 | 2 | 362.5 | 3.0 | 42.8 | 2.9 |
| −1 2 9 | 2.6217 | 34.17 | 2 | 303.2 | 2.1 | 35.1 | 2.0 |
| 2 0 4 | 2.6214 | 34.18 | 2 | 313.5 | 2.2 | 44.5 | 3.2 |
| −2 2 4 | 2.6053 | 34.40 | 2 | 224.9 | 1.1 | 31.5 | 1.6 |
| 1 2 −5 | 2.5412 | 35.29 | 2 | 260.8 | 1.4 | 33.9 | 1.7 |
| 1 1 −11 | 2.5348 | 35.38 | 2 | 356.5 | 2.6 | 47.6 | 3.4 |
| 1 −2 11 | 2.5260 | 35.51 | 2 | 370.9 | 2.8 | 50.0 | 3.7 |
| 1 −3 5 | 2.5248 | 35.53 | 2 | 324.9 | 2.2 | 41.4 | 2.5 |
| 2 −1 8 | 2.4717 | 36.32 | 2 | 272.7 | 1.5 | 34.5 | 1.7 |
| 1 0 −13 | 2.4647 | 36.42 | 2 | 348.3 | 2.4 | 46.6 | 3.1 |
| 1 −1 13 | 2.4632 | 36.45 | 2 | 389.5 | 2.9 | 53.3 | 4.0 |
| 0 3 −4 | 2.4104 | 37.27 | 2 | 277.9 | 1.4 | 29.8 | 1.2 |
| 1 −3 7 | 2.4059 | 37.35 | 2 | 290.6 | 1.5 | 32.2 | 1.4 |
| 1 0 13 | 2.4009 | 37.43 | 2 | 291.6 | 1.6 | 32.6 | 1.4 |
| −1 1 13 | 2.3966 | 37.50 | 2 | 352.4 | 2.3 | 40.3 | 2.2 |
| 0 3 −6 | 2.3307 | 38.60 | 2 | 772.1 | 10.2 | 94.0 | 11.3 |
| 0 1 14 | 2.3138 | 38.89 | 2 | 780.5 | 10.2 | 96.5 | 11.7 |
| 0 3 4 | 2.3010 | 39.12 | 2 | 368.2 | 2.2 | 51.1 | 3.2 |
| −2 2 8 | 2.3004 | 39.13 | 2 | 223.3 | 0.8 | 31.9 | 1.3 |
| 2 −1 10 | 2.2778 | 39.53 | 2 | 311.6 | 1.6 | 35.8 | 1.6 |
| 1 2 −9 | 2.2753 | 39.58 | 2 | 324.9 | 1.7 | 43.8 | 2.3 |
| 1 −2 13 | 2.2739 | 39.60 | 2 | 285.8 | 1.3 | 37.4 | 1.7 |
| −2 3 2 | 2.2687 | 39.70 | 2 | 213.0 | 0.7 | 33.0 | 1.3 |
| 1 −3 9 | 2.2639 | 39.79 | 2 | 415.8 | 2.8 | 56.7 | 3.9 |
| 2 1 3 | 2.2571 | 39.91 | 2 | 267.8 | 1.1 | 35.0 | 1.5 |
| 0 3 5 | 2.2460 | 40.11 | 2 | 283.0 | 1.3 | 35.7 | 1.5 |
| 2 1 4 | 2.2177 | 40.65 | 2 | 1136.7 | 19.7 | 137.9 | 22.1 |
| 2 0 −10 | 2.2148 | 40.71 | 2 | 789.7 | 9.5 | 98.1 | 11.1 |
| 2 −2 10 | 2.2074 | 40.85 | 2 | 772.4 | 9.0 | 96.2 | 10.7 |
| −2 3 4 | 2.1989 | 41.01 | 2 | 1160.9 | 20.1 | 141.6 | 22.9 |
| 0 3 6 | 2.1863 | 41.26 | 2 | 730.9 | 7.9 | 86.3 | 8.4 |
| 1 −1 15 | 2.1855 | 41.28 | 2 | 291.7 | 1.3 | 40.1 | 1.8 |
| 1 1 13 | 2.1351 | 42.30 | 2 | 271.5 | 1.0 | 35.9 | 1.4 |
| 1 0 15 | 2.1349 | 42.30 | 2 | 328.7 | 1.5 | 46.0 | 2.3 |
| −1 1 15 | 2.1317 | 42.37 | 2 | 452.0 | 2.8 | 62.5 | 4.2 |
| −1 2 13 | 2.1280 | 42.44 | 2 | 314.5 | 1.4 | 43.5 | 2.0 |
| 0 1 16 | 2.0556 | 44.02 | 2 | 413.3 | 2.2 | 44.9 | 2.0 |
| 1 2 −12 | 2.0461 | 44.23 | 2 | 259.5 | 0.8 | 36.7 | 1.3 |
| 1 2 −13 | 1.9713 | 46.00 | 2 | 665.9 | 5.1 | 91.6 | 7.8 |
| 1 3 1 | 1.9693 | 46.05 | 2 | 581.8 | 3.9 | 78.6 | 5.8 |
| −3 2 1 | 1.9662 | 46.13 | 2 | 283.8 | 0.9 | 38.1 | 1.4 |
| 1 −3 13 | 1.9641 | 46.18 | 2 | 595.7 | 4.1 | 79.4 | 5.9 |
| 1 2 11 | 1.9603 | 46.28 | 2 | 633.5 | 4.6 | 84.4 | 6.6 |
| 1 0 −17 | 1.9603 | 46.28 | 2 | 655.3 | 4.9 | 88.4 | 7.2 |
| 1 −1 17 | 1.9598 | 46.29 | 2 | 760.2 | 6.6 | 104.1 | 10.0 |
| −1 4 1 | 1.9581 | 46.33 | 2 | 575.4 | 3.8 | 75.6 | 5.3 |
| −1 3 11 | 1.9518 | 46.49 | 2 | 608.6 | 4.2 | 83.0 | 6.3 |
| −3 2 3 | 1.9394 | 46.81 | 2 | 287.4 | 0.9 | 37.2 | 1.3 |
| −1 1 17 | 1.9156 | 47.42 | 2 | 283.5 | 0.9 | 38.5 | 1.3 |
| 1 −4 7 | 1.8898 | 48.11 | 2 | 297.5 | 0.9 | 43.7 | 1.7 |
| 2 2 −6 | 1.8450 | 49.35 | 2 | 570.7 | 3.2 | 83.1 | 5.7 |
| 3 0 −3 | 1.8368 | 49.59 | 2 | 599.4 | 3.5 | 81.7 | 5.5 |
| 2 0 14 | 1.8324 | 49.72 | 2 | 583.1 | 3.3 | 83.6 | 5.7 |
| 3 −1 7 | 1.8316 | 49.74 | 2 | 716.2 | 5.0 | 99.3 | 8.1 |
| 2 −4 6 | 1.8300 | 49.79 | 2 | 590.7 | 3.4 | 85.7 | 6.0 |
| −3 2 7 | 1.8267 | 49.88 | 2 | 696.6 | 4.7 | 96.4 | 7.6 |
| −2 2 14 | 1.8260 | 49.90 | 2 | 585.6 | 3.3 | 84.4 | 5.8 |
| 3 −3 3 | 1.8256 | 49.91 | 2 | 557.6 | 3.0 | 76.1 | 4.7 |
| 1 2 13 | 1.8182 | 50.13 | 2 | 282.1 | 0.8 | 41.8 | 1.4 |
| −3 1 9 | 1.7712 | 51.56 | 2 | 281.5 | 0.7 | 41.3 | 1.3 |
| 1 1 17 | 1.7664 | 51.71 | 2 | 304.1 | 0.8 | 46.4 | 1.7 |
| −1 2 17 | 1.7622 | 51.84 | 2 | 296.8 | 0.8 | 44.5 | 1.5 |
| 1 2 15 | 1.6874 | 54.32 | 2 | 299.1 | 0.7 | 43.3 | 1.3 |
| 0 2 −20 | 1.6444 | 55.87 | 2 | 853.5 | 5.4 | 116.3 | 9.2 |
| 0 4 8 | 1.6397 | 56.04 | 2 | 757.1 | 4.2 | 102.1 | 7.0 |
| 1 4 −9 | 1.5068 | 61.49 | 2 | 427.6 | 1.1 | 62.9 | 2.3 |
| 1 −5 9 | 1.5007 | 61.77 | 2 | 459.2 | 1.2 | 71.3 | 3.0 |
| 1 1 21 | 1.4949 | 62.03 | 2 | 335.6 | 0.7 | 50.3 | 1.5 |
| 4 −2 0 | 1.4934 | 62.10 | 2 | 764.5 | 3.4 | 106.9 | 6.6 |
| −1 2 21 | 1.4922 | 62.16 | 2 | 445.5 | 1.2 | 67.4 | 2.6 |
| 0 5 −2 | 1.4717 | 63.12 | 2 | 353.1 | 0.7 | 57.0 | 1.8 |
| 0 3 18 | 1.4632 | 63.53 | 2 | 343.1 | 0.7 | 53.9 | 1.6 |
| 1 2 19 | 1.4617 | 63.61 | 2 | 326.4 | 0.6 | 53.8 | 1.6 |
| 3 2 1 | 1.4447 | 64.44 | 2 | 404.4 | 0.9 | 60.1 | 2.0 |
| 3 1 −13 | 1.4439 | 64.48 | 2 | 489.8 | 1.3 | 74.0 | 3.0 |
| −3 1 17 | 1.4370 | 64.83 | 2 | 419.0 | 0.9 | 64.9 | 2.3 |
| 3 −2 17 | 1.4364 | 64.86 | 2 | 348.3 | 0.6 | 52.8 | 1.5 |
| 3 −4 13 | 1.4355 | 64.91 | 2 | 538.5 | 1.5 | 84.1 | 3.8 |
| −3 5 1 | 1.4316 | 65.11 | 2 | 476.5 | 1.2 | 75.1 | 3.0 |
| −3 4 11 | 1.4301 | 65.18 | 2 | 408.9 | 0.9 | 60.3 | 2.0 |
| 2 0 −22 | 1.4058 | 66.45 | 2 | 378.3 | 0.7 | 52.0 | 1.4 |
| 2 −2 22 | 1.4044 | 66.52 | 2 | 393.3 | 0.8 | 54.6 | 1.6 |
| 2 3 10 | 1.3932 | 67.13 | 2 | 310.7 | 0.5 | 51.5 | 1.4 |
| −4 1 10 | 1.3615 | 68.91 | 2 | 442.2 | 0.9 | 72.9 | 2.6 |
| 4 −3 10 | 1.3581 | 69.11 | 2 | 454.3 | 1.0 | 74.2 | 2.7 |
| 0 0 26 | 1.3530 | 69.41 | 2 | 325.6 | 0.5 | 56.8 | 1.6 |

### Limits

As a test, six supercells were drawn from the harmonic phonons' own distribution of displacements, with zero-point motion. This is the rms force that the harmonic constants miss in them, as a share of the whole, at the first of 100, 300 and 600 K where it passes 40%. A large share need not shift an element's mean frequency much.

| T (K) | All atoms of S96 | Li | Ag | In | I | Au |
| --- | --- | --- | --- | --- | --- | --- |
| 300 | 37% | 45% | 61% | 27% | 34% | 41% |
| 600 | 64% | 55% | 85% | 39% | 49% | 76% |

Texture, absorption, anomalous scattering and diffuse scattering are left out. The peaks' angles have no error bar, since the learned potential's relaxed structure is too far from DFT's for their lines to be compared. Neutrons are strongly absorbed by natural In, and that absorption is left out. For these phonons DFT's structure of S96 was relaxed afresh in the learned potential, which changed it by −3.0% in volume and up to 0.60 Å in an atom's place. Only the thermal motion and expansion come from the result, which can differ from the search's structure too. In S96 64% of the rms force at 600 K isn't harmonic, so its values at that temperature and above are rough. For Ag in S96 61% of the rms force isn't harmonic at 300 K, so that element's motion is rough from there. No separate long-range electric term is added to the phonons, so the splitting of longitudinal from transverse optical modes is missing at Γ and rough near it.
